# Simulated properties of Mg5Zn8Sn5O4F28, polymorph F2

The nominal charges in Mg5Zn8Sn5O4F28 are Mg +2, Zn +2, Sn +2, O -2 and F -1. A structure search gave the polymorphs and their orderings their names. “The learned potential” is the interatomic potential of that search. Our DFT code, like VASP, is a plane-wave DFT code. These logs supplement a report on the compound, whose other calculations supply the inputs that aren't derived here.

F2-1, one ordering of polymorph F2, as relaxed in r²SCAN+rVV10 with no U, in fractional coordinates:
P1; a 6.461, b 10.016, c 10.418, α 71.0, β 89.8, γ 84.7
Mg 0.938 0.018 0.319
Mg 0.895 0.339 0.047
Mg 0.449 0.000 0.168
Mg 0.450 0.959 0.886
Mg 0.949 0.004 0.014
Zn 0.412 0.331 0.206
Zn 0.407 0.329 0.882
Zn 0.662 0.650 0.764
Zn 0.673 0.672 0.124
Zn 0.433 0.969 0.478
Zn 0.899 0.356 0.735
Zn 0.878 0.390 0.331
Zn 0.605 0.639 0.439
Sn 0.844 0.025 0.666
Sn 0.228 0.630 0.946
Sn 0.326 0.319 0.559
Sn 0.095 0.682 0.283
Sn 0.197 0.610 0.646
O 0.799 0.598 0.313
O 0.415 0.541 0.823
O 0.360 0.540 0.500
O 0.191 0.374 0.728
F 0.855 0.502 0.111
F 0.869 0.487 0.865
F 0.601 0.332 0.353
F 0.199 0.375 0.041
F 0.401 0.124 0.277
F 0.406 0.118 0.971
F 0.748 0.021 0.163
F 0.932 0.224 0.241
F 0.849 0.805 0.730
F 0.440 0.548 0.121
F 0.597 0.314 0.052
F 0.154 0.962 0.886
F 0.478 0.848 0.088
F 0.474 0.770 0.604
F 0.945 0.208 0.944
F 0.530 0.752 0.902
F 0.184 0.396 0.312
F 0.767 0.563 0.614
F 0.738 0.998 0.882
F 0.722 0.016 0.460
F 0.503 0.003 0.684
F 0.625 0.295 0.745
F 0.912 0.799 0.088
F 0.943 0.811 0.385
F 0.959 0.339 0.532
F 0.483 0.845 0.347
F 0.136 0.003 0.469
F 0.140 0.987 0.173
Mg has 6 F at 1.91–2.08 Å; Zn has 4 to 6 O/F at 1.91–2.26 Å (uncounted ones from 2.20); Sn has 3 or 4 O/F at 2.08–2.37 Å (uncounted ones from 2.45).
By those neighbours, the Mg polyhedra share corners and edges with one another and form chains; the Zn polyhedra share corners and edges with one another and form a three-dimensional network; the Sn polyhedra share corners and edges with one another and form isolated groups. All the bonds between cations and anions together form a three-dimensional network.

A calculation below may use another cell or other axes, or relax the structure again.

## Charges and bonding of Mg5Zn8Sn5O4F28 in polymorph F2

Values are for ordering F2-1 (P1) alone. It stands for 100% of this polymorph's weight at 300 K, which includes any orderings that have no DFT of their own.

Bader's analysis divides space at the surfaces across which the electron density has no gradient, so that each nucleus has a basin. The basins were found in the density of all electrons, rebuilt from the projector-augmented waves, with the weights of Yu and Trinkle in critic2. The smooth valence density was then added up in them, since a grid can't resolve the cusps at the nuclei.

The cell has 50 atoms, and these vectors in Å, which fix the axes x, y and z and all fractional coordinates: a₁ = (6.4615, 0.0002, -0.0008); a₂ = (0.9163, 9.9743, -0.0026); a₃ = (0.0433, 3.4045, 9.8457). The density is that of r²SCAN+rVV10 in VASP at 600 eV, on a 3×2×2 mesh of k-points, and is tabulated on a grid of 108×180×180 points.

```
       N       E                     dE             d eps       ncg     rms          rms(c)
DAV:   1    -0.448107843178E+03   -0.44811E+03   -0.84922E+00  7152   0.320E+01    0.248E+00
DAV:   2    -0.448072989969E+03    0.34853E-01   -0.13235E+00  5760   0.266E+01    0.130E+00
DAV:   3    -0.448150091105E+03   -0.77101E-01   -0.10614E+00  6800   0.130E+01    0.865E-01
DAV:   4    -0.448168856330E+03   -0.18765E-01   -0.21437E-01  6464   0.609E+00    0.541E-01
DAV:   5    -0.448177110683E+03   -0.82544E-02   -0.97422E-02  7136   0.361E+00    0.347E-01
DAV:   6    -0.448175584662E+03    0.15260E-02   -0.27436E-02  5984   0.253E+00    0.113E-01
DAV:   7    -0.448176931828E+03   -0.13472E-02   -0.12069E-02  6592   0.130E+00    0.942E-02
DAV:   8    -0.448177279720E+03   -0.34789E-03   -0.60261E-03  7208   0.583E-01    0.806E-02
DAV:   9    -0.448177100918E+03    0.17880E-03   -0.87856E-04  6160   0.388E-01    0.339E-02
DAV:  10    -0.448176925654E+03    0.17526E-03   -0.25419E-04  5352   0.255E-01    0.118E-02
DAV:  11    -0.448176868668E+03    0.56985E-04   -0.99239E-05  3936   0.134E-01    0.705E-03
DAV:  12    -0.448176873821E+03   -0.51527E-05   -0.58704E-05  3680   0.923E-02
   1 F= -.44817687E+03 E0= -.44817687E+03  d E =-.245520E-19
```

This is critic2's table, with the atoms in order of atomic number. Volumes are in bohr³, each of 0.14818 Å³. The last column has the valence electrons in each basin, and the columns cp, ncp and mult, which label the sites, aren't used. Nor are Pop and Lap, the sums of the whole density and its Laplacian, which the cusps spoil.

```
* Integrated atomic properties
# Integrable properties 1 to 4
# Id   cp   ncp   Name  Z   mult     Volume            Pop             Lap          electrons
  1    1    1      O    8   --   8.68305670E+01  9.26017585E+00  1.14430503E-01  7.26444610E+00
  2    2    2      O    8   --   8.31437518E+01  9.27684954E+00  1.34292139E+00  7.27995692E+00
  3    3    3      O    8   --   9.62446285E+01  9.34131473E+00 -2.60718160E-01  7.29840690E+00
  4    4    4      O    8   --   8.70594113E+01  9.28075681E+00 -1.62977860E-01  7.28369367E+00
  5    5    5      F    9   --   8.49356237E+01  9.80311697E+00 -1.29085826E-02  7.81590158E+00
  6    6    6      F    9   --   8.34806755E+01  9.81987962E+00 -2.66610090E+00  7.81410668E+00
  7    7    7      F    9   --   9.28734657E+01  9.76465824E+00  6.76337237E-01  7.77292652E+00
  8    8    8      F    9   --   8.35901213E+01  9.77791141E+00 -8.38020871E-02  7.81415739E+00
  9    9    9      F    9   --   8.96101961E+01  9.80548670E+00  2.64342740E-03  7.79899196E+00
  10   10   10     F    9   --   9.34951202E+01  9.89531708E+00  7.53940666E-01  7.82801500E+00
  11   11   11     F    9   --   9.17265152E+01  9.90406572E+00  2.84577229E-02  7.86465458E+00
  12   12   12     F    9   --   9.50726541E+01  9.82517192E+00 -7.64795744E-02  7.83944118E+00
  13   13   13     F    9   --   9.81092126E+01  9.75306739E+00  5.82112618E-02  7.78309166E+00
  14   14   14     F    9   --   8.19630695E+01  9.74171617E+00 -7.82909920E-02  7.77950292E+00
  15   15   15     F    9   --   8.54650305E+01  9.76769245E+00 -2.57363246E-01  7.80153112E+00
  16   16   16     F    9   --   1.09565384E+02  9.86469185E+00  5.22064630E-02  7.86962212E+00
  17   17   17     F    9   --   8.59509726E+01  9.82711762E+00  1.97533907E-01  7.82942712E+00
  18   18   18     F    9   --   8.59328711E+01  9.77449899E+00  3.55853157E-01  7.78947200E+00
  19   19   19     F    9   --   9.43994703E+01  9.88337931E+00  7.54652060E-01  7.84248784E+00
  20   20   20     F    9   --   8.66288457E+01  9.80540449E+00 -3.02308978E-01  7.82118337E+00
  21   21   21     F    9   --   8.48046646E+01  9.80458612E+00  1.05472486E+00  7.78884808E+00
  22   22   22     F    9   --   8.43970533E+01  9.77749267E+00 -7.57475591E-02  7.78450803E+00
  23   23   23     F    9   --   8.67769270E+01  9.84061515E+00  2.19896558E-01  7.83851704E+00
  24   24   24     F    9   --   9.10462915E+01  9.89262310E+00  2.05131869E-01  7.79713552E+00
  25   25   25     F    9   --   9.89066100E+01  9.83484671E+00 -9.39206801E-01  7.83178921E+00
  26   26   26     F    9   --   9.20290187E+01  9.76700173E+00  6.32454803E-01  7.78109984E+00
  27   27   27     F    9   --   8.68509078E+01  9.80570397E+00  5.67945040E-01  7.81898717E+00
  28   28   28     F    9   --   9.56260707E+01  9.84655508E+00 -9.87072789E-01  7.81527016E+00
  29   29   29     F    9   --   9.53407949E+01  9.79804362E+00 -3.32498637E+00  7.80922138E+00
  30   30   30     F    9   --   8.89125929E+01  9.80587655E+00  5.30794624E-01  7.80960004E+00
  31   31   31     F    9   --   1.05526988E+02  9.78586871E+00  3.53684869E-02  7.80766684E+00
  32   32   32     F    9   --   9.18986758E+01  9.93235840E+00  6.40988618E-01  7.86988413E+00
  33   33   33     Mg   12  --   3.18485336E+01  1.01460559E+01 -1.22339649E-01  2.74252180E-01
  34   34   34     Mg   12  --   3.05470782E+01  1.01369792E+01 -6.57000591E-01  2.84257849E-01
  35   35   35     Mg   12  --   3.06917284E+01  1.01505721E+01 -3.53695203E-02  2.82253583E-01
  36   36   36     Mg   12  --   3.23022068E+01  1.00900635E+01 -1.12997928E+00  2.77679411E-01
  37   37   37     Mg   12  --   3.11904094E+01  1.00801819E+01  1.22929457E-01  2.79657009E-01
  38   38   38     Zn   30  --   5.87407288E+01  2.74135928E+01 -4.05995876E-02  1.04908527E+01
  39   39   39     Zn   30  --   6.18624198E+01  3.22922976E+01 -5.30314368E-01  1.05512851E+01
  40   40   40     Zn   30  --   6.04314665E+01  2.73288085E+01 -2.44781343E-01  1.05243926E+01
  41   41   41     Zn   30  --   6.31503750E+01  2.80099481E+01  2.40043742E-01  1.05331530E+01
  42   42   42     Zn   30  --   6.44245919E+01  2.80694744E+01 -1.00297130E+00  1.05011481E+01
  43   43   43     Zn   30  --   6.47715475E+01  3.02091668E+01  4.78531955E+00  1.05625501E+01
  44   44   44     Zn   30  --   6.15918324E+01  2.82589883E+01 -7.58500368E-01  1.05377993E+01
  45   45   45     Zn   30  --   7.18584089E+01  2.85110812E+01 -6.05554922E-01  1.06118579E+01
  46   46   46     Sn   50  --   1.48847644E+02  4.70045009E+01  1.94189212E+00  1.23709345E+01
  47   47   47     Sn   50  --   1.44219416E+02  4.67780921E+01 -7.96697563E-01  1.24789288E+01
  48   48   48     Sn   50  --   1.50840726E+02  4.69593221E+01 -4.73672981E-01  1.24857316E+01
  49   49   49     Sn   50  --   1.37550297E+02  5.12485261E+01 -2.39014037E-02  1.24647021E+01
  50   50   50     Sn   50  --   1.39391864E+02  4.78791894E+01  3.34969256E-01  1.25450220E+01
------------------------------------------------------------------------------------------------
  Sum                            4.28245546E+03  8.32630686E+02  1.18531296E-11  3.96000002E+02
```

critic2 took 11.5 s, reading the grids included, with 16 threads (AMD EPYC).

The basins hold 396.000 of the cell's 396 valence electrons, and fill 634.59 of its 634.59 Å³. An atom's charge is the valence count that the calculation gives it, less the electrons N in its basin. Its radius is that of a sphere of the basin's volume.

| Site | Atoms | Fractional position | Valence | N | Charge (e) | Volume (Å³) | Radius (Å) |
| --- | --- | --- | --- | --- | --- | --- | --- |
| Mg1 | 1 | 0.938 0.018 0.319 | 2 | 0.274 | +1.726 | 4.72 | 1.04 |
| Mg2 | 1 | 0.895 0.339 0.047 | 2 | 0.284 | +1.716 | 4.53 | 1.03 |
| Mg3 | 1 | 0.449 0.000 0.168 | 2 | 0.282 | +1.718 | 4.55 | 1.03 |
| Mg4 | 1 | 0.450 0.959 0.886 | 2 | 0.278 | +1.722 | 4.79 | 1.05 |
| Mg5 | 1 | 0.949 0.004 0.014 | 2 | 0.280 | +1.720 | 4.62 | 1.03 |
| Zn1 | 1 | 0.412 0.331 0.206 | 12 | 10.491 | +1.509 | 8.70 | 1.28 |
| Zn2 | 1 | 0.407 0.329 0.882 | 12 | 10.551 | +1.449 | 9.17 | 1.30 |
| Zn3 | 1 | 0.662 0.650 0.764 | 12 | 10.524 | +1.476 | 8.95 | 1.29 |
| Zn4 | 1 | 0.673 0.672 0.124 | 12 | 10.533 | +1.467 | 9.36 | 1.31 |
| Zn5 | 1 | 0.433 0.969 0.478 | 12 | 10.501 | +1.499 | 9.55 | 1.32 |
| Zn6 | 1 | 0.899 0.356 0.735 | 12 | 10.563 | +1.437 | 9.60 | 1.32 |
| Zn7 | 1 | 0.878 0.390 0.331 | 12 | 10.538 | +1.462 | 9.13 | 1.30 |
| Zn8 | 1 | 0.605 0.639 0.439 | 12 | 10.612 | +1.388 | 10.65 | 1.36 |
| Sn1 | 1 | 0.844 0.025 0.666 | 14 | 12.371 | +1.629 | 22.06 | 1.74 |
| Sn2 | 1 | 0.228 0.630 0.946 | 14 | 12.479 | +1.521 | 21.37 | 1.72 |
| Sn3 | 1 | 0.326 0.319 0.559 | 14 | 12.486 | +1.514 | 22.35 | 1.75 |
| Sn4 | 1 | 0.095 0.682 0.283 | 14 | 12.465 | +1.535 | 20.38 | 1.69 |
| Sn5 | 1 | 0.197 0.610 0.646 | 14 | 12.545 | +1.455 | 20.66 | 1.70 |
| O1 | 1 | 0.799 0.598 0.313 | 6 | 7.264 | -1.264 | 12.87 | 1.45 |
| O2 | 1 | 0.415 0.541 0.823 | 6 | 7.280 | -1.280 | 12.32 | 1.43 |
| O3 | 1 | 0.360 0.540 0.500 | 6 | 7.298 | -1.298 | 14.26 | 1.50 |
| O4 | 1 | 0.191 0.374 0.728 | 6 | 7.284 | -1.284 | 12.90 | 1.45 |
| F1 | 1 | 0.855 0.502 0.111 | 7 | 7.816 | -0.816 | 12.59 | 1.44 |
| F2 | 1 | 0.869 0.487 0.865 | 7 | 7.814 | -0.814 | 12.37 | 1.43 |
| F3 | 1 | 0.601 0.332 0.353 | 7 | 7.773 | -0.773 | 13.76 | 1.49 |
| F4 | 1 | 0.199 0.375 0.041 | 7 | 7.814 | -0.814 | 12.39 | 1.44 |
| F5 | 1 | 0.401 0.124 0.277 | 7 | 7.799 | -0.799 | 13.28 | 1.47 |
| F6 | 1 | 0.406 0.118 0.971 | 7 | 7.828 | -0.828 | 13.85 | 1.49 |
| F7 | 1 | 0.748 0.021 0.163 | 7 | 7.865 | -0.865 | 13.59 | 1.48 |
| F8 | 1 | 0.932 0.224 0.241 | 7 | 7.839 | -0.839 | 14.09 | 1.50 |
| F9 | 1 | 0.849 0.805 0.730 | 7 | 7.783 | -0.783 | 14.54 | 1.51 |
| F10 | 1 | 0.440 0.548 0.121 | 7 | 7.779 | -0.779 | 12.15 | 1.43 |
| F11 | 1 | 0.597 0.314 0.052 | 7 | 7.801 | -0.801 | 12.66 | 1.45 |
| F12 | 1 | 0.154 0.962 0.886 | 7 | 7.870 | -0.870 | 16.24 | 1.57 |
| F13 | 1 | 0.478 0.848 0.088 | 7 | 7.829 | -0.829 | 12.74 | 1.45 |
| F14 | 1 | 0.474 0.770 0.604 | 7 | 7.790 | -0.790 | 12.73 | 1.45 |
| F15 | 1 | 0.945 0.208 0.944 | 7 | 7.843 | -0.843 | 13.99 | 1.49 |
| F16 | 1 | 0.530 0.752 0.902 | 7 | 7.821 | -0.821 | 12.84 | 1.45 |
| F17 | 1 | 0.184 0.396 0.312 | 7 | 7.789 | -0.789 | 12.57 | 1.44 |
| F18 | 1 | 0.767 0.563 0.614 | 7 | 7.785 | -0.785 | 12.51 | 1.44 |
| F19 | 1 | 0.738 0.998 0.882 | 7 | 7.838 | -0.838 | 12.86 | 1.45 |
| F20 | 1 | 0.722 0.016 0.460 | 7 | 7.797 | -0.797 | 13.49 | 1.48 |
| F21 | 1 | 0.503 0.003 0.684 | 7 | 7.832 | -0.832 | 14.66 | 1.52 |
| F22 | 1 | 0.625 0.295 0.745 | 7 | 7.781 | -0.781 | 13.64 | 1.48 |
| F23 | 1 | 0.912 0.799 0.088 | 7 | 7.819 | -0.819 | 12.87 | 1.45 |
| F24 | 1 | 0.943 0.811 0.385 | 7 | 7.815 | -0.815 | 14.17 | 1.50 |
| F25 | 1 | 0.959 0.339 0.532 | 7 | 7.809 | -0.809 | 14.13 | 1.50 |
| F26 | 1 | 0.483 0.845 0.347 | 7 | 7.810 | -0.810 | 13.18 | 1.47 |
| F27 | 1 | 0.136 0.003 0.469 | 7 | 7.808 | -0.808 | 15.64 | 1.55 |
| F28 | 1 | 0.140 0.987 0.173 | 7 | 7.870 | -0.870 | 13.62 | 1.48 |

For an error bar the charges were found again in r²SCAN with lighter settings: 500 eV, a 2×1×1 mesh, a grid of 90×144×144 points and no rVV10.

```
* Integrated atomic properties
# Integrable properties 1 to 4
# Id   cp   ncp   Name  Z   mult     Volume            Pop             Lap          electrons
  1    1    1      O    8   --   8.66601774E+01  9.42027545E+00 -6.83320327E-01  7.26603885E+00
  2    2    2      O    8   --   8.30520095E+01  9.24998853E+00  5.17977438E-01  7.28214149E+00
  3    3    3      O    8   --   9.60432625E+01  9.29863241E+00  1.06408683E+00  7.29913064E+00
  4    4    4      O    8   --   8.71479139E+01  9.32729084E+00 -9.85818382E-01  7.28564466E+00
  5    5    5      F    9   --   8.47602392E+01  9.90231185E+00 -1.41364302E+00  7.81580131E+00
  6    6    6      F    9   --   8.33104031E+01  9.80644678E+00  2.76145562E+00  7.81375614E+00
  7    7    7      F    9   --   9.31411978E+01  9.86368577E+00 -6.08821591E-02  7.77453598E+00
  8    8    8      F    9   --   8.35614736E+01  1.01402453E+01 -1.49318010E-01  7.81498101E+00
  9    9    9      F    9   --   8.94878760E+01  1.00161188E+01  2.13789790E-01  7.79912750E+00
  10   10   10     F    9   --   9.32899088E+01  9.83369759E+00  1.24512660E-01  7.82771373E+00
  11   11   11     F    9   --   9.18262834E+01  9.84889942E+00 -1.62847432E-01  7.86514273E+00
  12   12   12     F    9   --   9.48736798E+01  9.88381300E+00 -2.38529292E-01  7.83904694E+00
  13   13   13     F    9   --   9.83058645E+01  9.78776556E+00  5.33788048E-01  7.78376546E+00
  14   14   14     F    9   --   8.19776185E+01  9.72550682E+00 -9.75191476E-01  7.78149693E+00
  15   15   15     F    9   --   8.57013888E+01  9.77593230E+00  1.62331279E-01  7.80390984E+00
  16   16   16     F    9   --   1.09690218E+02  9.85526273E+00 -2.91202811E-01  7.86923253E+00
  17   17   17     F    9   --   8.57954476E+01  9.98314502E+00 -5.67402173E-01  7.82924578E+00
  18   18   18     F    9   --   8.55811210E+01  9.77970376E+00 -1.98503061E-01  7.78811297E+00
  19   19   19     F    9   --   9.40846525E+01  1.02277338E+01 -6.13773666E-01  7.84116542E+00
  20   20   20     F    9   --   8.63790767E+01  9.86280968E+00 -8.48364763E-01  7.82101698E+00
  21   21   21     F    9   --   8.46863179E+01  9.80264031E+00  2.14916124E-01  7.78842861E+00
  22   22   22     F    9   --   8.43483304E+01  9.78820133E+00 -6.32519022E-01  7.78474205E+00
  23   23   23     F    9   --   8.66460442E+01  9.84363708E+00 -1.52189736E-01  7.83808770E+00
  24   24   24     F    9   --   9.09009989E+01  9.79775723E+00  2.07478679E+00  7.79703832E+00
  25   25   25     F    9   --   9.89719872E+01  9.78029864E+00  2.52387214E+00  7.83201108E+00
  26   26   26     F    9   --   9.22104207E+01  9.74366261E+00  2.82879053E-01  7.78178874E+00
  27   27   27     F    9   --   8.67209793E+01  9.89533639E+00 -3.11739365E-01  7.81910648E+00
  28   28   28     F    9   --   9.56562345E+01  9.80474160E+00 -7.11852558E-01  7.81604968E+00
  29   29   29     F    9   --   9.53766335E+01  9.75073217E+00 -2.34714093E-01  7.81099083E+00
  30   30   30     F    9   --   8.85341343E+01  9.78214425E+00  4.07393539E-01  7.80907470E+00
  31   31   31     F    9   --   1.05750551E+02  9.75873413E+00 -1.50415935E-01  7.80819052E+00
  32   32   32     F    9   --   9.20419203E+01  9.90912896E+00  1.62964765E-01  7.87028706E+00
  33   33   33     Mg   12  --   3.19854924E+01  1.00285539E+01 -5.23842355E-01  2.75029657E-01
  34   34   34     Mg   12  --   3.07072730E+01  1.00522946E+01  1.58417300E+00  2.84918747E-01
  35   35   35     Mg   12  --   3.08704086E+01  1.02057935E+01  1.78735541E-01  2.83160910E-01
  36   36   36     Mg   12  --   3.24906941E+01  1.00177962E+01 -7.64209390E-02  2.78937865E-01
  37   37   37     Mg   12  --   3.13408784E+01  1.00448545E+01 -2.73541593E-01  2.80651553E-01
  38   38   38     Zn   30  --   5.87579598E+01  2.74509950E+01  7.26775247E-02  1.04884196E+01
  39   39   39     Zn   30  --   6.17881522E+01  2.73807334E+01  2.48815850E-01  1.05482039E+01
  40   40   40     Zn   30  --   6.05595462E+01  2.71336838E+01  1.65478920E-03  1.05228093E+01
  41   41   41     Zn   30  --   6.32461269E+01  2.72503976E+01 -1.24706587E-02  1.05316385E+01
  42   42   42     Zn   30  --   6.44936999E+01  2.79849546E+01 -1.49372531E-01  1.04994178E+01
  43   43   43     Zn   30  --   6.48633563E+01  2.95242399E+01 -2.03108660E+00  1.05619410E+01
  44   44   44     Zn   30  --   6.17188514E+01  2.98712119E+01  5.94395329E-02  1.05359599E+01
  45   45   45     Zn   30  --   7.20663071E+01  2.76292142E+01  3.72058751E-01  1.06110855E+01
  46   46   46     Sn   50  --   1.48572124E+02  4.72121529E+01 -9.51691698E-01  1.23685763E+01
  47   47   47     Sn   50  --   1.44293064E+02  4.65287167E+01  3.69378294E-02  1.24791675E+01
  48   48   48     Sn   50  --   1.50774682E+02  4.65038421E+01 -1.28252820E+00  1.24842705E+01
  49   49   49     Sn   50  --   1.37883166E+02  4.65768621E+01  6.96709167E-01  1.24637901E+01
  50   50   50     Sn   50  --   1.39529310E+02  4.77039020E+01  3.87225802E-01  1.25452230E+01
------------------------------------------------------------------------------------------------
  Sum                            4.28245546E+03  8.22346479E+02  6.05165917E-12  3.96000004E+02
```

critic2 took 7.1 s, reading the grids included, with 16 threads (AMD EPYC).

Then they were found with those settings in the hybrid HSE06.

```
       N       E                     dE             d eps       ncg     rms          rms(c)
DAV:   1    -0.289393186848E+03   -0.28939E+03   -0.62506E+00  1728   0.620E+01    0.116E+00
DAV:   2    -0.289554207382E+03   -0.16102E+00   -0.13490E+00  1728   0.893E+00    0.101E+00
DAV:   3    -0.289561717649E+03   -0.75103E-02   -0.52795E-02  1216   0.416E+00    0.755E-01
DAV:   4    -0.289569370461E+03   -0.76528E-02   -0.58781E-02  1440   0.150E+00    0.657E-01
DAV:   5    -0.289571202337E+03   -0.18319E-02   -0.50041E-03   928   0.108E+00    0.484E-01
DAV:   6    -0.289572136187E+03   -0.93385E-03   -0.21099E-03   640   0.510E-01    0.365E-01
DAV:   7    -0.289572699935E+03   -0.56375E-03   -0.12285E-03   608   0.497E-01    0.271E-01
DAV:   8    -0.289573042168E+03   -0.34223E-03   -0.91958E-04   576   0.431E-01    0.204E-01
DAV:   9    -0.289573273967E+03   -0.23180E-03   -0.83919E-04   552   0.434E-01    0.151E-01
DAV:  10    -0.289573438594E+03   -0.16463E-03   -0.76673E-04   528   0.410E-01    0.113E-01
DAV:  11    -0.289573566396E+03   -0.12780E-03   -0.72491E-04   528   0.399E-01    0.834E-02
DAV:  12    -0.289573666441E+03   -0.10005E-03   -0.64418E-04   528   0.382E-01    0.624E-02
DAV:  13    -0.289573749612E+03   -0.83171E-04   -0.58507E-04   528   0.359E-01    0.463E-02
DAV:  14    -0.289573818468E+03   -0.68855E-04   -0.51935E-04   504   0.341E-01
   1 F= -.28957382E+03 E0= -.28957382E+03  d E =-.682851E-16
```

```
* Integrated atomic properties
# Integrable properties 1 to 4
# Id   cp   ncp   Name  Z   mult     Volume            Pop             Lap          electrons
  1    1    1      O    8   --   8.72760331E+01  9.43454874E+00 -6.12132897E-01  7.27928681E+00
  2    2    2      O    8   --   8.35722485E+01  9.26582898E+00  4.53357262E-01  7.29731271E+00
  3    3    3      O    8   --   9.68236798E+01  9.31683951E+00  1.12287503E+00  7.31655654E+00
  4    4    4      O    8   --   8.77269337E+01  9.34326830E+00 -1.01170047E+00  7.30084620E+00
  5    5    5      F    9   --   8.50785094E+01  9.91004361E+00 -1.38113703E+00  7.82318388E+00
  6    6    6      F    9   --   8.35963147E+01  9.81457027E+00  2.83559461E+00  7.82136476E+00
  7    7    7      F    9   --   9.36071856E+01  9.87471334E+00 -5.93722201E-02  7.78524379E+00
  8    8    8      F    9   --   8.38448197E+01  1.01485947E+01 -1.50819524E-01  7.82258915E+00
  9    9    9      F    9   --   8.97223761E+01  1.00213717E+01  2.18914708E-01  7.80416682E+00
  10   10   10     F    9   --   9.33905389E+01  9.83655760E+00  1.14476526E-01  7.83024390E+00
  11   11   11     F    9   --   9.17891002E+01  9.84789222E+00 -1.56089452E-01  7.86406957E+00
  12   12   12     F    9   --   9.50117268E+01  9.88595780E+00 -2.45451772E-01  7.84108356E+00
  13   13   13     F    9   --   9.87328084E+01  9.79844003E+00  5.30909936E-01  7.79455293E+00
  14   14   14     F    9   --   8.23599420E+01  9.73662223E+00 -1.01048329E+00  7.79216139E+00
  15   15   15     F    9   --   8.59273308E+01  9.78184537E+00  1.51776915E-01  7.80914778E+00
  16   16   16     F    9   --   1.09886661E+02  9.85903629E+00 -3.85244149E-01  7.87349287E+00
  17   17   17     F    9   --   8.59398293E+01  9.98666373E+00 -5.38923391E-01  7.83241670E+00
  18   18   18     F    9   --   8.60225795E+01  9.79118305E+00 -1.76620126E-01  7.79931283E+00
  19   19   19     F    9   --   9.42142448E+01  1.02296006E+01 -6.25230828E-01  7.84312018E+00
  20   20   20     F    9   --   8.67196943E+01  9.87150929E+00 -8.32104708E-01  7.82936527E+00
  21   21   21     F    9   --   8.50590982E+01  9.81528702E+00  4.12388037E-02  7.80048397E+00
  22   22   22     F    9   --   8.47943017E+01  9.79921375E+00 -6.28155414E-01  7.79545814E+00
  23   23   23     F    9   --   8.66817373E+01  9.84685741E+00 -1.83417553E-01  7.84143615E+00
  24   24   24     F    9   --   9.11224927E+01  9.80543480E+00  2.05292779E+00  7.80461558E+00
  25   25   25     F    9   --   9.94265475E+01  9.78977839E+00  2.60239046E+00  7.84162236E+00
  26   26   26     F    9   --   9.27108127E+01  9.75504185E+00  2.68019260E-01  7.79293598E+00
  27   27   27     F    9   --   8.70193395E+01  9.90440768E+00 -3.23302595E-01  7.82758409E+00
  28   28   28     F    9   --   9.60362984E+01  9.81298298E+00 -7.02259621E-01  7.82399118E+00
  29   29   29     F    9   --   9.60311586E+01  9.76428824E+00 -5.35019969E-01  7.82438220E+00
  30   30   30     F    9   --   8.88740159E+01  9.78933383E+00  4.00373234E-01  7.81585425E+00
  31   31   31     F    9   --   1.06193141E+02  9.76661673E+00 -1.57121025E-01  7.81630420E+00
  32   32   32     F    9   --   9.20498623E+01  9.90988760E+00  1.52567879E-01  7.87076319E+00
  33   33   33     Mg   12  --   3.20574202E+01  1.00318282E+01 -5.36641121E-01  2.77753246E-01
  34   34   34     Mg   12  --   3.07726524E+01  1.00559095E+01  1.60936878E+00  2.88015749E-01
  35   35   35     Mg   12  --   3.09394391E+01  1.02092556E+01  1.86476926E-01  2.86097890E-01
  36   36   36     Mg   12  --   3.25482832E+01  1.00209395E+01 -8.29690039E-02  2.81627780E-01
  37   37   37     Mg   12  --   3.14139993E+01  1.00482708E+01 -2.84656096E-01  2.83401926E-01
  38   38   38     Zn   30  --   5.79687652E+01  2.74324312E+01  7.30139696E-02  1.04703837E+01
  39   39   39     Zn   30  --   6.09566538E+01  2.73628042E+01  2.32433407E-01  1.05312595E+01
  40   40   40     Zn   30  --   5.97147195E+01  2.71166698E+01  1.34725914E-03  1.05061081E+01
  41   41   41     Zn   30  --   6.22810261E+01  2.72307479E+01 -1.29569496E-02  1.05126156E+01
  42   42   42     Zn   30  --   6.33903430E+01  2.79631427E+01 -3.65691263E-02  1.04782897E+01
  43   43   43     Zn   30  --   6.38314598E+01  2.95040546E+01 -1.96409478E+00  1.05422614E+01
  44   44   44     Zn   30  --   6.07939033E+01  2.98522262E+01 -6.79483477E-02  1.05185893E+01
  45   45   45     Zn   30  --   7.08886175E+01  2.76099064E+01  2.70138063E-01  1.05933899E+01
  46   46   46     Sn   50  --   1.47790016E+02  4.71839474E+01 -5.81713689E-01  1.23419359E+01
  47   47   47     Sn   50  --   1.43576761E+02  4.65002712E+01  1.89779234E-01  1.24516922E+01
  48   48   48     Sn   50  --   1.50172666E+02  4.64800682E+01 -1.50747911E+00  1.24619331E+01
  49   49   49     Sn   50  --   1.37176286E+02  4.65483163E+01  8.27011315E-01  1.24363461E+01
  50   50   50     Sn   50  --   1.38941083E+02  4.76809919E+01  4.54622892E-01  1.25233542E+01
------------------------------------------------------------------------------------------------
  Sum                            4.28245546E+03  8.22345999E+02 -2.77661227E-12  3.96000004E+02
```

The error bar is the root of the sum of the squares of the two changes in each element's mean. It covers the settings and the choice between these two functionals, and not the choice of how to divide space.

| Element | First run (e) | Lighter settings (e) | HSE06 (e) | ± |
| --- | --- | --- | --- | --- |
| Mg | +1.720 | +1.719 | +1.717 | 0.003 |
| Zn | +1.461 | +1.463 | +1.481 | 0.018 |
| Sn | +1.531 | +1.532 | +1.557 | 0.025 |
| O | -1.282 | -1.283 | -1.298 | 0.015 |
| F | -0.815 | -0.815 | -0.822 | 0.007 |

Hirshfeld's rule divides space otherwise. It shares the density at each point among the atoms in proportion to their free, neutral densities, and usually gives smaller charges. Here it was applied to the smooth valence density of the first run.

```
* Integrated atomic properties
# Integrable properties 1 to 4
# Id   cp   ncp   Name  Z   mult     Volume            Pop             Lap          electrons
  1    1    1      O    8   --   5.30515669E+01  8.34418296E+00 -2.14729551E+00  6.34417825E+00
  2    2    2      O    8   --   5.20780101E+01  8.34250291E+00 -2.30279670E+00  6.34040436E+00
  3    3    3      O    8   --   5.68196074E+01  8.40350527E+00 -2.34925049E+00  6.35534172E+00
  4    4    4      O    8   --   5.30855243E+01  8.34645747E+00 -2.28564653E+00  6.34471812E+00
  5    5    5      F    9   --   5.61476294E+01  9.21445563E+00 -2.29517132E+00  7.21976728E+00
  6    6    6      F    9   --   5.51730640E+01  9.22106262E+00 -2.34802055E+00  7.20856809E+00
  7    7    7      F    9   --   6.17215854E+01  9.23294277E+00 -2.04984905E+00  7.23920757E+00
  8    8    8      F    9   --   5.44195885E+01  9.16177330E+00 -2.45076365E+00  7.19221563E+00
  9    9    9      F    9   --   5.76086010E+01  9.21124056E+00 -2.29924476E+00  7.19724079E+00
  10   10   10     F    9   --   5.79207228E+01  9.26413564E+00 -2.44328461E+00  7.18852297E+00
  11   11   11     F    9   --   5.70694763E+01  9.23983972E+00 -2.56802835E+00  7.18775392E+00
  12   12   12     F    9   --   5.92237296E+01  9.20000765E+00 -2.39695672E+00  7.20309564E+00
  13   13   13     F    9   --   6.36643669E+01  9.20091725E+00 -2.17946108E+00  7.22796453E+00
  14   14   14     F    9   --   5.54493293E+01  9.16140912E+00 -2.32061320E+00  7.19622419E+00
  15   15   15     F    9   --   5.63210324E+01  9.17899380E+00 -2.29736037E+00  7.20567756E+00
  16   16   16     F    9   --   6.46668123E+01  9.24540031E+00 -2.33418542E+00  7.23879467E+00
  17   17   17     F    9   --   5.54577835E+01  9.19287954E+00 -2.45397776E+00  7.18456707E+00
  18   18   18     F    9   --   5.64325174E+01  9.20798223E+00 -2.25189251E+00  7.22075662E+00
  19   19   19     F    9   --   5.88294700E+01  9.25478295E+00 -2.41350098E+00  7.20142514E+00
  20   20   20     F    9   --   5.54336707E+01  9.19138628E+00 -2.43188200E+00  7.20188880E+00
  21   21   21     F    9   --   5.67987280E+01  9.24281310E+00 -2.23186455E+00  7.22501825E+00
  22   22   22     F    9   --   5.68071201E+01  9.22060174E+00 -2.19864805E+00  7.22550280E+00
  23   23   23     F    9   --   5.61112839E+01  9.20280451E+00 -2.50372445E+00  7.18744772E+00
  24   24   24     F    9   --   5.88256667E+01  9.29544089E+00 -2.35635345E+00  7.19393322E+00
  25   25   25     F    9   --   6.18478077E+01  9.23828636E+00 -2.33291725E+00  7.23021702E+00
  26   26   26     F    9   --   6.03449279E+01  9.21789748E+00 -2.12403637E+00  7.23017051E+00
  27   27   27     F    9   --   5.63989018E+01  9.18719351E+00 -2.44900041E+00  7.19318744E+00
  28   28   28     F    9   --   6.21310315E+01  9.25636315E+00 -2.30414447E+00  7.21705772E+00
  29   29   29     F    9   --   6.13752931E+01  9.24045509E+00 -2.19304254E+00  7.24972523E+00
  30   30   30     F    9   --   5.75884021E+01  9.21531275E+00 -2.29941120E+00  7.21281106E+00
  31   31   31     F    9   --   6.54669355E+01  9.21971976E+00 -2.15072289E+00  7.23560823E+00
  32   32   32     F    9   --   5.63712661E+01  9.25382273E+00 -2.63720468E+00  7.17988601E+00
  33   33   33     Mg   12  --   1.15225051E+02  1.15555105E+01  5.45061939E+00  1.71607225E+00
  34   34   34     Mg   12  --   1.05126729E+02  1.15784143E+01  5.58007403E+00  1.76489746E+00
  35   35   35     Mg   12  --   1.05927193E+02  1.15694441E+01  5.48608461E+00  1.73621650E+00
  36   36   36     Mg   12  --   1.17379199E+02  1.14925659E+01  5.28030587E+00  1.71463588E+00
  37   37   37     Mg   12  --   1.09398397E+02  1.14890596E+01  5.38755725E+00  1.72215830E+00
  38   38   38     Zn   30  --   1.08665438E+02  2.84539650E+01  3.90850881E+00  1.15343693E+01
  39   39   39     Zn   30  --   1.07109737E+02  3.32816594E+01  3.18336016E+00  1.15433136E+01
  40   40   40     Zn   30  --   1.08855484E+02  2.83589503E+01  3.56458871E+00  1.15586980E+01
  41   41   41     Zn   30  --   1.09409373E+02  2.89985187E+01  3.36978202E+00  1.15241965E+01
  42   42   42     Zn   30  --   1.19831479E+02  2.90691596E+01  3.66407454E+00  1.15024270E+01
  43   43   43     Zn   30  --   1.10655091E+02  3.11939486E+01  3.22410077E+00  1.15496515E+01
  44   44   44     Zn   30  --   1.10446357E+02  2.92795345E+01  3.49336702E+00  1.15609613E+01
  45   45   45     Zn   30  --   1.18868303E+02  2.94511239E+01  2.79674649E+00  1.15554496E+01
  46   46   46     Sn   50  --   2.14482712E+02  4.80953643E+01  4.51443701E+00  1.34613051E+01
  47   47   47     Sn   50  --   1.92769748E+02  4.78207327E+01  3.96342831E+00  1.35227020E+01
  48   48   48     Sn   50  --   2.05351460E+02  4.80519772E+01  3.87877634E+00  1.35824091E+01
  49   49   49     Sn   50  --   1.87682399E+02  5.23153442E+01  4.00278499E+00  1.35322555E+01
  50   50   50     Sn   50  --   1.84629854E+02  4.89688438E+01  3.65165552E+00  1.36394051E+01
------------------------------------------------------------------------------------------------
  Sum                            4.28245546E+03  8.32630686E+02  6.18216145E-10  3.96000002E+02
```

critic2 took 20.0 s, reading the grids included, with 16 threads (AMD EPYC).

| Element | Valence | Mean N | Hirshfeld charge (e) | Bader charge (e) |
| --- | --- | --- | --- | --- |
| Mg | 2 | 1.731 | +0.269 | +1.720 |
| Zn | 12 | 11.541 | +0.459 | +1.461 |
| Sn | 14 | 13.548 | +0.452 | +1.531 |
| O | 6 | 6.346 | -0.346 | -1.282 |
| F | 7 | 7.211 | -0.211 | -0.815 |

The nominal charges are oxidation states that were assumed with the composition, and not calculated, so they need not be this structure's. Against them the mean Bader charges are Mg +1.72 for +2 (86%), Zn +1.46 for +2 (73%), Sn +1.53 for +2 (77%), O -1.28 for -2 (64%) and F -0.81 for -1 (81%).

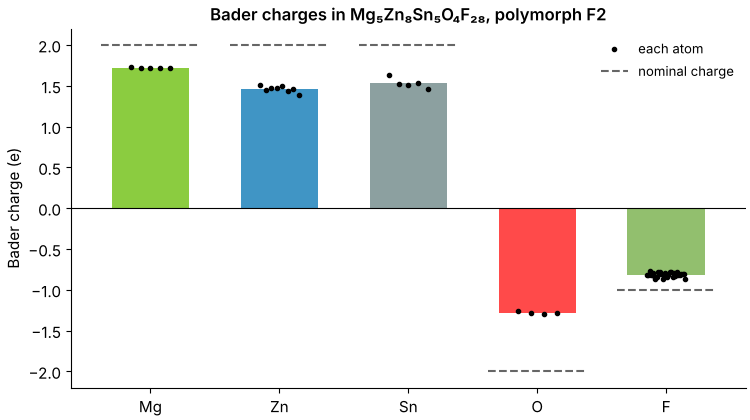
The Bader charge of each atom (dots) and each element's mean (bars), with the assumed nominal charges (dashed).

Neighbours are pairs with no third atom in the sphere that they span, and within 1.2 times either atom's nearest distance, with each distance scaled by the two covalent radii. A contact with under a fifth of the density of the densest one between the same elements is left out, as is one whose line dips twice. Along each pair's straight line the density of all electrons was interpolated, and its least value found. That lies close to the bond critical point of an unbent bond. It is low where closed shells touch, and higher where electrons are shared. Its place divides the distance into two radii.

| Pair | Distance (Å) | In the cell | Least density (e/Å³) | First radius (Å) | Second radius (Å) |
| --- | --- | --- | --- | --- | --- |
| Zn6–O4 | 1.917 | 1 | 0.688 | 0.94 | 0.98 |
| Zn8–O1 | 1.921 | 1 | 0.674 | 0.94 | 0.98 |
| Zn8–O3 | 1.943 | 1 | 0.634 | 0.95 | 0.99 |
| Zn3–O2 | 1.995 | 1 | 0.566 | 0.98 | 1.02 |
| Zn4–O1 | 2.007 | 1 | 0.559 | 0.96 | 1.04 |
| Zn2–O2 | 2.021 | 1 | 0.533 | 0.99 | 1.03 |
| Zn2–O4 | 2.037 | 1 | 0.514 | 1.00 | 1.04 |
| Zn7–O1 | 2.040 | 1 | 0.513 | 0.98 | 1.06 |
| Sn2–O2 | 2.107 | 1 | 0.622 | 1.07 | 1.03 |
| Sn5–O3 | 2.110 | 1 | 0.610 | 1.08 | 1.03 |
| Sn3–O3 | 2.130 | 1 | 0.579 | 1.09 | 1.04 |
| Sn4–O1 | 2.143 | 1 | 0.571 | 1.09 | 1.05 |
| Sn3–O4 | 2.167 | 1 | 0.542 | 1.11 | 1.06 |
| Sn5–O2 | 2.210 | 1 | 0.493 | 1.10 | 1.10 |
| Sn5–O4 | 2.236 | 1 | 0.467 | 1.12 | 1.12 |
| Zn5–F27 | 1.911 | 1 | 0.609 | 0.94 | 0.97 |
| Zn6–F22 | 1.916 | 1 | 0.601 | 0.94 | 0.98 |
| Zn7–F3 | 1.924 | 1 | 0.588 | 0.94 | 0.98 |
| Zn5–F20 | 1.963 | 1 | 0.529 | 0.96 | 1.00 |
| Zn1–F5 | 1.967 | 1 | 0.523 | 0.96 | 1.00 |
| Zn1–F3 | 1.968 | 1 | 0.527 | 0.96 | 1.00 |
| Zn5–F14 | 1.988 | 1 | 0.494 | 0.97 | 1.01 |
| Zn7–F17 | 1.994 | 1 | 0.493 | 0.98 | 1.02 |
| Zn8–F18 | 1.995 | 1 | 0.488 | 0.98 | 1.02 |
| Zn3–F9 | 1.996 | 1 | 0.481 | 0.98 | 1.02 |
| Zn4–F13 | 2.001 | 1 | 0.482 | 0.98 | 1.02 |
| Zn2–F6 | 2.009 | 1 | 0.470 | 0.98 | 1.02 |
| Zn3–F2 | 2.013 | 1 | 0.468 | 0.99 | 1.03 |
| Zn4–F1 | 2.015 | 1 | 0.466 | 0.99 | 1.03 |
| Zn1–F17 | 2.019 | 1 | 0.459 | 0.99 | 1.03 |
| Zn4–F10 | 2.040 | 1 | 0.434 | 1.00 | 1.04 |
| Zn1–F11 | 2.042 | 1 | 0.439 | 1.00 | 1.04 |
| Zn3–F14 | 2.043 | 1 | 0.433 | 1.00 | 1.04 |
| Zn4–F23 | 2.045 | 1 | 0.433 | 1.00 | 1.04 |
| Zn7–F25 | 2.045 | 1 | 0.433 | 1.00 | 1.04 |
| Zn8–F26 | 2.056 | 1 | 0.419 | 1.01 | 1.05 |
| Zn2–F22 | 2.087 | 1 | 0.392 | 1.02 | 1.06 |
| Zn1–F10 | 2.094 | 1 | 0.380 | 1.03 | 1.07 |
| Zn3–F18 | 2.102 | 1 | 0.380 | 1.03 | 1.07 |
| Zn1–F4 | 2.110 | 1 | 0.370 | 1.03 | 1.08 |
| Zn2–F11 | 2.117 | 1 | 0.363 | 1.04 | 1.08 |
| Zn5–F26 | 2.123 | 1 | 0.359 | 1.04 | 1.08 |
| Zn6–F18 | 2.138 | 1 | 0.343 | 1.05 | 1.09 |
| Zn3–F16 | 2.152 | 1 | 0.333 | 1.05 | 1.10 |
| Zn5–F5 | 2.163 | 1 | 0.322 | 1.06 | 1.10 |
| Zn7–F8 | 2.169 | 1 | 0.319 | 1.06 | 1.11 |
| Zn6–F2 | 2.170 | 1 | 0.322 | 1.06 | 1.11 |
| Zn6–F25 | 2.201 | 1 | 0.297 | 1.08 | 1.12 |
| Zn7–F1 | 2.205 | 1 | 0.299 | 1.08 | 1.12 |
| Zn2–F4 | 2.260 | 1 | 0.258 | 1.11 | 1.15 |
| Sn1–F9 | 2.084 | 1 | 0.557 | 1.08 | 1.00 |
| Sn4–F24 | 2.095 | 1 | 0.547 | 1.09 | 1.01 |
| Sn2–F10 | 2.167 | 1 | 0.461 | 1.13 | 1.04 |
| Sn1–F21 | 2.235 | 1 | 0.397 | 1.14 | 1.10 |
| Sn4–F23 | 2.262 | 1 | 0.375 | 1.18 | 1.09 |
| Sn1–F19 | 2.286 | 1 | 0.353 | 1.19 | 1.10 |
| Sn1–F20 | 2.317 | 1 | 0.330 | 1.20 | 1.11 |
| Sn2–F16 | 2.358 | 1 | 0.300 | 1.23 | 1.13 |
| Sn3–F25 | 2.372 | 1 | 0.292 | 1.23 | 1.14 |
| Sn5–F14 | 2.453 | 1 | 0.244 | 1.28 | 1.18 |
| Sn3–F17 | 2.580 | 1 | 0.191 | 1.34 | 1.24 |
| Mg4–F12 | 1.908 | 1 | 0.366 | 0.84 | 1.07 |
| Mg4–F19 | 1.935 | 1 | 0.332 | 0.85 | 1.08 |
| Mg5–F15 | 1.936 | 1 | 0.331 | 0.85 | 1.08 |
| Mg3–F5 | 1.947 | 1 | 0.321 | 0.86 | 1.09 |
| Mg2–F15 | 1.952 | 1 | 0.318 | 0.86 | 1.09 |
| Mg2–F1 | 1.952 | 1 | 0.312 | 0.86 | 1.09 |
| Mg3–F13 | 1.952 | 1 | 0.313 | 0.86 | 1.09 |
| Mg1–F24 | 1.955 | 1 | 0.312 | 0.86 | 1.09 |
| Mg1–F8 | 1.957 | 1 | 0.311 | 0.86 | 1.10 |
| Mg5–F19 | 1.961 | 1 | 0.303 | 0.86 | 1.10 |
| Mg2–F11 | 1.964 | 1 | 0.304 | 0.86 | 1.10 |
| Mg3–F7 | 1.964 | 1 | 0.305 | 0.86 | 1.10 |
| Mg2–F8 | 1.977 | 1 | 0.296 | 0.87 | 1.11 |
| Mg5–F23 | 1.979 | 1 | 0.287 | 0.87 | 1.11 |
| Mg2–F2 | 1.981 | 1 | 0.288 | 0.87 | 1.11 |
| Mg1–F27 | 1.990 | 1 | 0.283 | 0.88 | 1.11 |
| Mg5–F12 | 1.991 | 1 | 0.284 | 0.88 | 1.11 |
| Mg3–F26 | 1.995 | 1 | 0.278 | 0.88 | 1.12 |
| Mg3–F28 | 2.008 | 1 | 0.268 | 0.88 | 1.12 |
| Mg3–F6 | 2.014 | 1 | 0.265 | 0.89 | 1.13 |
| Mg5–F28 | 2.020 | 1 | 0.261 | 0.89 | 1.13 |
| Mg1–F20 | 2.026 | 1 | 0.250 | 0.89 | 1.13 |
| Mg2–F4 | 2.027 | 1 | 0.251 | 0.89 | 1.14 |
| Mg1–F7 | 2.029 | 1 | 0.255 | 0.89 | 1.14 |
| Mg4–F13 | 2.040 | 1 | 0.246 | 0.90 | 1.14 |
| Mg4–F21 | 2.042 | 1 | 0.246 | 0.90 | 1.14 |
| Mg4–F16 | 2.044 | 1 | 0.242 | 0.90 | 1.14 |
| Mg5–F7 | 2.055 | 1 | 0.236 | 0.90 | 1.15 |
| Mg4–F6 | 2.061 | 1 | 0.233 | 0.91 | 1.15 |
| Mg1–F28 | 2.076 | 1 | 0.222 | 0.91 | 1.16 |

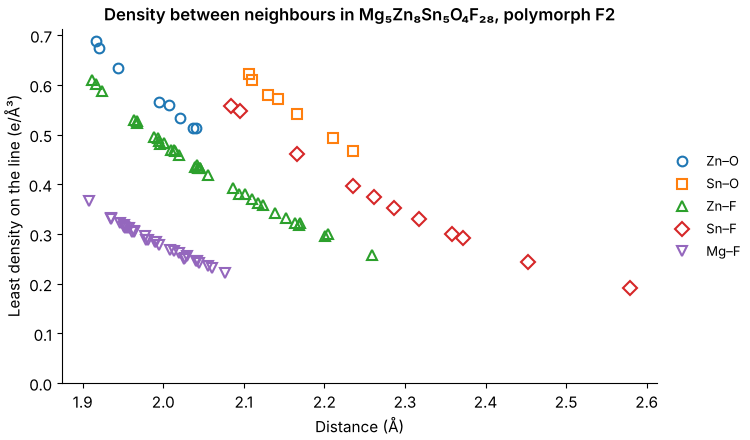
The least electron density on the straight line between each pair of neighbours, against their distance.

This is the density in e/Å³ along the densest contact of each pair of elements, against the share of the way from the first atom to the second.

| Share | Zn–O, 1.92 Å | Sn–O, 2.11 Å | Zn–F, 1.91 Å | Sn–F, 2.08 Å | Mg–F, 1.91 Å |
| --- | --- | --- | --- | --- | --- |
| 0.15 | 45.6 | 31.2 | 45.7 | 31.5 | 20.1 |
| 0.20 | 22.1 | 20.1 | 22.3 | 20.6 | 8.91 |
| 0.25 | 9.43 | 10.4 | 9.59 | 10.9 | 3.75 |
| 0.30 | 4.03 | 4.79 | 4.11 | 5.06 | 1.59 |
| 0.35 | 1.88 | 2.22 | 1.89 | 2.35 | 0.736 |
| 0.40 | 1.04 | 1.15 | 1.01 | 1.19 | 0.429 |
| 0.45 | 0.739 | 0.741 | 0.678 | 0.716 | 0.366 |
| 0.50 | 0.693 | 0.625 | 0.611 | 0.565 | 0.436 |
| 0.55 | 0.801 | 0.668 | 0.711 | 0.589 | 0.618 |
| 0.60 | 1.06 | 0.844 | 0.989 | 0.764 | 0.952 |
| 0.65 | 1.53 | 1.2 | 1.52 | 1.15 | 1.53 |
| 0.70 | 2.25 | 1.8 | 2.43 | 1.88 | 2.49 |
| 0.75 | 3.34 | 2.77 | 3.96 | 3.17 | 4.08 |
| 0.80 | 4.84 | 4.22 | 6.39 | 5.38 | 6.61 |
| 0.85 | 6.73 | 6.11 | 9.73 | 8.71 | 10.1 |

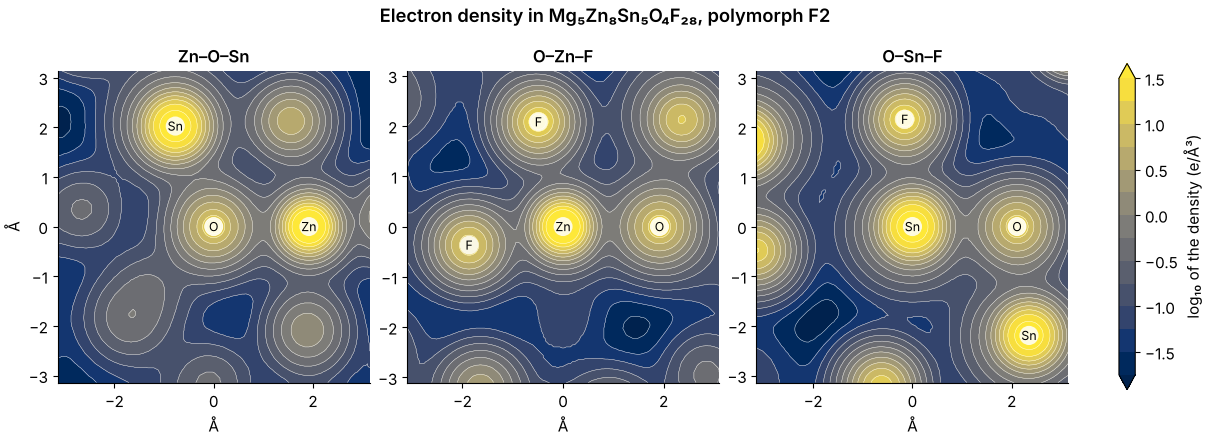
The density of all electrons in planes through Zn–O–Sn, O–Zn–F and O–Sn–F, with contours a quarter of a decade apart. Atoms within 0.35 Å of a plane are labelled.

The electron localisation function, ELF, is near 1 where electrons pair, 0.5 in a uniform gas, and near 0 between closed shells. It was found from the smooth valence orbitals on a grid of 40×60×64 points, so it is only qualitative near a nucleus, and means nothing inside the cores. These are its values along the same lines.

| Share | Zn–O | Sn–O | Zn–F | Sn–F | Mg–F |
| --- | --- | --- | --- | --- | --- |
| 0.25 | 0.03 | 0.04 | 0.03 | 0.04 | 0.05 |
| 0.30 | 0.08 | 0.11 | 0.07 | 0.10 | 0.14 |
| 0.35 | 0.13 | 0.20 | 0.11 | 0.17 | 0.28 |
| 0.40 | 0.17 | 0.25 | 0.14 | 0.22 | 0.43 |
| 0.45 | 0.20 | 0.25 | 0.14 | 0.20 | 0.56 |
| 0.50 | 0.27 | 0.27 | 0.17 | 0.18 | 0.66 |
| 0.55 | 0.47 | 0.40 | 0.33 | 0.26 | 0.74 |
| 0.60 | 0.71 | 0.61 | 0.60 | 0.47 | 0.80 |
| 0.65 | 0.82 | 0.77 | 0.77 | 0.69 | 0.83 |
| 0.70 | 0.84 | 0.83 | 0.82 | 0.79 | 0.84 |
| 0.75 | 0.82 | 0.83 | 0.81 | 0.81 | 0.83 |

| Pair | Mean ELF where the density is least |
| --- | --- |
| Zn–O | 0.20 |
| Sn–O | 0.26 |
| Zn–F | 0.10 |
| Sn–F | 0.14 |
| Mg–F | 0.49 |

Only the outer shell of Mg counts in this ELF, which raises it beside that element even where a bond is ionic. A high value there doesn't show covalent bonding.

Its maxima above 0.6 that lie over 0.45 Å from every nucleus mark bonding pairs, lone pairs, or the closed outer shell of an anion or a cation. One this close to a heavy atom can lie inside its core. In a void with almost no density the function is unreliable. Those over 0.5 Å beyond the nearest atom's covalent radius aren't listed. This is the highest beside each site.

| Nearest site | ELF | Fractional position | Distance (Å) | Next nearest | Its distance (Å) |
| --- | --- | --- | --- | --- | --- |
| O3 | 0.86 | 0.300 0.567 0.453 | 0.59 | Zn8 | 2.15 |
| O1 | 0.86 | 0.800 0.533 0.328 | 0.61 | Zn7 | 1.46 |
| F9 | 0.85 | 0.925 0.783 0.719 | 0.55 | Zn3 | 2.21 |
| O2 | 0.85 | 0.425 0.483 0.844 | 0.55 | Zn2 | 1.48 |
| O4 | 0.85 | 0.225 0.350 0.781 | 0.56 | Zn2 | 1.53 |
| F10 | 0.85 | 0.400 0.567 0.156 | 0.52 | Zn4 | 2.11 |
| F22 | 0.85 | 0.625 0.233 0.766 | 0.59 | Zn6 | 2.21 |
| F3 | 0.85 | 0.600 0.283 0.391 | 0.51 | Zn7 | 2.16 |
| F23 | 0.85 | 0.950 0.783 0.047 | 0.55 | Mg5 | 2.12 |
| F24 | 0.85 | 0.875 0.783 0.406 | 0.55 | Sn4 | 2.29 |
| F27 | 0.85 | 0.100 0.967 0.516 | 0.57 | Zn5 | 2.18 |
| F13 | 0.85 | 0.475 0.883 0.125 | 0.60 | Mg3 | 1.37 |
| F4 | 0.85 | 0.125 0.350 0.047 | 0.55 | Mg2 | 1.50 |
| F18 | 0.85 | 0.825 0.600 0.594 | 0.55 | Zn8 | 2.07 |
| F2 | 0.85 | 0.875 0.450 0.922 | 0.58 | Mg2 | 1.41 |
| F5 | 0.85 | 0.325 0.117 0.297 | 0.53 | Zn5 | 2.06 |
| F17 | 0.85 | 0.200 0.450 0.297 | 0.53 | Zn1 | 2.15 |
| F25 | 0.85 | 0.950 0.283 0.547 | 0.53 | Zn7 | 2.18 |
| F6 | 0.85 | 0.325 0.117 0.969 | 0.53 | Mg4 | 2.13 |
| F1 | 0.85 | 0.850 0.467 0.078 | 0.57 | Mg2 | 1.42 |
| F21 | 0.85 | 0.450 0.050 0.656 | 0.55 | Zn5 | 2.26 |
| F19 | 0.85 | 0.800 0.000 0.922 | 0.58 | Mg5 | 1.38 |
| F28 | 0.85 | 0.225 0.000 0.172 | 0.58 | Mg3 | 1.44 |
| F26 | 0.85 | 0.400 0.833 0.344 | 0.57 | Mg3 | 2.08 |
| F11 | 0.85 | 0.650 0.267 0.062 | 0.54 | Mg2 | 1.79 |
| F20 | 0.85 | 0.725 0.067 0.422 | 0.53 | Mg1 | 1.87 |
| F14 | 0.85 | 0.500 0.750 0.562 | 0.55 | Zn8 | 2.04 |
| F16 | 0.85 | 0.525 0.817 0.891 | 0.62 | Mg4 | 1.45 |
| F15 | 0.85 | 0.025 0.217 0.938 | 0.53 | Mg2 | 2.05 |
| F12 | 0.85 | 0.125 0.917 0.875 | 0.56 | Mg5 | 2.19 |
| F8 | 0.84 | 0.925 0.167 0.266 | 0.55 | Mg1 | 1.41 |
| F7 | 0.84 | 0.800 0.000 0.125 | 0.59 | Mg5 | 1.49 |
| Sn3 | 0.81 | 0.350 0.200 0.500 | 1.50 | F21 | 2.39 |
| Sn4 | 0.76 | 0.300 0.700 0.234 | 1.42 | F13 | 2.16 |
| Sn5 | 0.76 | 0.100 0.750 0.609 | 1.42 | F9 | 2.19 |
| Sn1 | 0.76 | 0.025 0.100 0.672 | 1.46 | F12 | 2.32 |
| Sn2 | 0.75 | 0.025 0.700 0.938 | 1.42 | F23 | 2.20 |

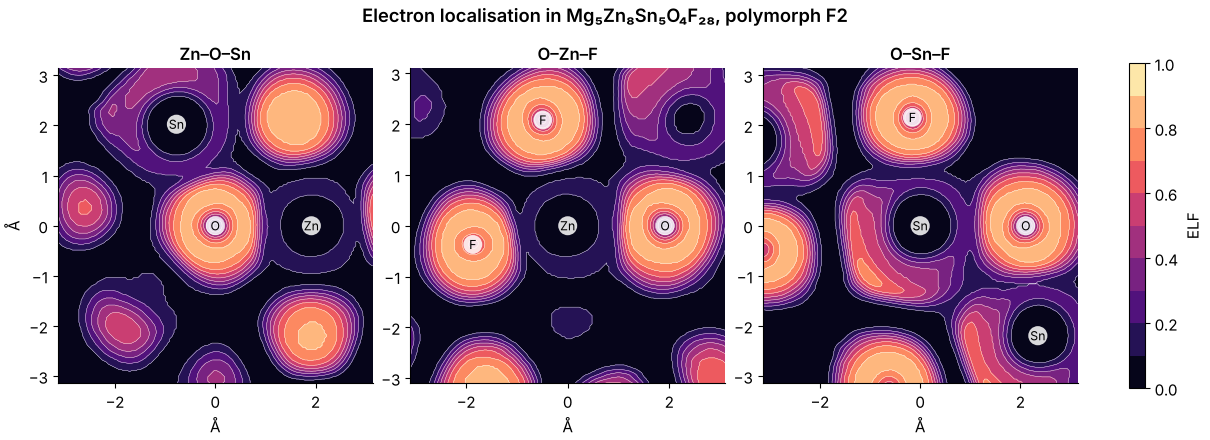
The electron localisation function of the valence electrons in planes through Zn–O–Sn, O–Zn–F and O–Sn–F. Atoms within 0.35 Å of a plane are labelled, and values inside their cores mean nothing. Any specks or ragged edges where the density is low are numerical noise.

VASP averages an electron's electrostatic energy in the smooth density over a small sphere round each nucleus. Between atoms of one element, a lower energy tends to bind the core electrons more tightly. It isn't a core level, which also feels exchange and correlation, and the true shape of the atom's own shells inside its sphere. So calculated core levels can split by more or less. These are VASP's values in eV, with the atoms in order of atomic number.

```
 average (electrostatic) potential at core
       1-120.7994       2-120.7914       3-120.6970       4-120.5715       5-119.2721
       6-119.4198       7-119.1098       8-119.7471       9-119.4784      10-119.3570
      11-119.0535      12-119.1913      13-119.5126      14-120.1218      15-119.2357
      16-118.8260      17-119.6232      18-119.4747      19-119.1291      20-119.7493
      21-119.3709      22-119.3267      23-119.4756      24-119.7225      25-119.4482
      26-119.2831      27-119.6235      28-119.2044      29-119.1347      30-119.3208
      31-119.0747      32-119.3804      33 -40.0799      34 -39.8566      35 -39.9650
      36 -40.2969      37 -39.9534      38 -69.5972      39 -69.4594      40 -69.5664
      41 -69.9017      42 -69.8814      43 -69.6988      44 -69.4597      45 -69.6325
      46 -82.9333      47 -82.9175      48 -82.3113      49 -82.6056      50 -82.1395
```

| Site | Energy at the core (eV) | Below the element's mean (eV) | Madelung potential of the Bader charges (V) | Of the nominal charges (V) |
| --- | --- | --- | --- | --- |
| Mg1 | -40.080 | +0.05 | -19.01 | -22.17 |
| Mg2 | -39.857 | -0.17 | -19.44 | -22.91 |
| Mg3 | -39.965 | -0.07 | -18.87 | -22.02 |
| Mg4 | -40.297 | +0.27 | -18.38 | -21.33 |
| Mg5 | -39.953 | -0.08 | -18.97 | -22.04 |
| Zn1 | -69.597 | -0.05 | -17.13 | -21.95 |
| Zn2 | -69.459 | -0.19 | -18.07 | -25.45 |
| Zn3 | -69.566 | -0.08 | -17.70 | -23.73 |
| Zn4 | -69.902 | +0.25 | -16.40 | -21.96 |
| Zn5 | -69.881 | +0.23 | -16.25 | -20.67 |
| Zn6 | -69.699 | +0.05 | -16.84 | -23.45 |
| Zn7 | -69.460 | -0.19 | -16.65 | -22.51 |
| Zn8 | -69.632 | -0.02 | -17.13 | -24.90 |
| Sn1 | -82.933 | +0.35 | -14.14 | -17.04 |
| Sn2 | -82.918 | +0.34 | -13.59 | -17.99 |
| Sn3 | -82.311 | -0.27 | -14.85 | -20.67 |
| Sn4 | -82.606 | +0.02 | -14.12 | -18.95 |
| Sn5 | -82.139 | -0.44 | -14.88 | -21.69 |
| O1 | -120.799 | +0.08 | +14.72 | +22.10 |
| O2 | -120.791 | +0.08 | +13.70 | +20.07 |
| O3 | -120.697 | -0.02 | +13.37 | +19.10 |
| O4 | -120.572 | -0.14 | +13.61 | +19.57 |
| F1 | -119.272 | -0.11 | +9.73 | +12.27 |
| F2 | -119.420 | +0.04 | +9.37 | +11.55 |
| F3 | -119.110 | -0.27 | +8.78 | +11.73 |
| F4 | -119.747 | +0.37 | +9.16 | +11.37 |
| F5 | -119.478 | +0.10 | +9.95 | +12.98 |
| F6 | -119.357 | -0.02 | +9.84 | +11.89 |
| F7 | -119.053 | -0.33 | +10.57 | +12.18 |
| F8 | -119.191 | -0.19 | +10.27 | +12.53 |
| F9 | -119.513 | +0.13 | +8.77 | +11.74 |
| F10 | -120.122 | +0.74 | +9.22 | +12.30 |
| F11 | -119.236 | -0.15 | +8.81 | +11.17 |
| F12 | -118.826 | -0.55 | +11.13 | +13.07 |
| F13 | -119.623 | +0.24 | +11.06 | +13.64 |
| F14 | -119.475 | +0.09 | +8.41 | +11.17 |
| F15 | -119.129 | -0.25 | +10.02 | +11.81 |
| F16 | -119.749 | +0.37 | +9.46 | +11.96 |
| F17 | -119.371 | -0.01 | +9.01 | +11.77 |
| F18 | -119.327 | -0.05 | +7.94 | +10.32 |
| F19 | -119.476 | +0.09 | +10.55 | +12.66 |
| F20 | -119.722 | +0.34 | +9.65 | +12.48 |
| F21 | -119.448 | +0.07 | +10.05 | +12.53 |
| F22 | -119.283 | -0.10 | +8.03 | +10.24 |
| F23 | -119.624 | +0.24 | +10.20 | +12.80 |
| F24 | -119.204 | -0.18 | +8.66 | +10.47 |
| F25 | -119.135 | -0.25 | +8.80 | +10.89 |
| F26 | -119.321 | -0.06 | +9.47 | +12.13 |
| F27 | -119.075 | -0.31 | +10.04 | +12.87 |
| F28 | -119.380 | 0.00 | +11.26 | +13.05 |

The Madelung potentials are Ewald sums over point charges at the other nuclei. A higher one binds electrons more tightly, but it leaves out the atom's own charge and the shapes of its neighbours, so it need not follow small shifts. Their energy, E = ½ Σ qV, is -7.61 eV per atom with the Bader charges and -12.80 with the nominal ones.

## Thermal expansion and heat capacity of polymorph F2

The phonons here are calculated in the learned interatomic potential that was used for the structure search.

A harmonic crystal doesn't expand. A real one does because its frequencies change with strain, so that straining it can lower the phonons' free energy at the cost of some elastic energy. Two routes are taken. The first expands to first order about the static structure, which gives every direction. The second finds the least of the free energy over several volumes, which also gives the bulk modulus against temperature, but it keeps the static shape of the cell at each volume. Neither includes the change of frequency that the phonons' own amplitudes bring.

Polymorph F2's values are those of ordering F2-1 (P1, 50 atoms) alone. It stands for 100% of the weight at 300 K, which is its own and that of any other orderings that weren't calculated and are assigned to it. It is periodic, so disorder among the sites isn't included.

### Polymorph F2

The ordering (P1, 50 atoms) was taken from DFT and relaxed again in the learned potential, since phonons need a structure at rest in the forces that are used. Its volume went from 12.692 to 12.807 Å³ per atom, a change of 0.9%, and the furthest that an atom moved within the cell was 0.105 Å. The conventional cell is then a = 6.477, b = 10.040 and c = 10.479 Å, with α = 70.8°, β = 89.4° and γ = 84.4°.

The force constants come from moving each of the 50 atoms of the primitive cell by ±0.02 Å along three axes, in a supercell of 3400 atoms whose shortest repeat is 36.1 Å. On a mesh of 10×6×6 wave vectors, which avoids Γ, the frequencies reach 18.59 THz and average 8.10 THz. The lowest is 0.25 THz, so none is imaginary.

The mesh's modes are spread as follows, per atom of the crystal. Each mode is divided among the elements by their shares of its kinetic energy.

| Frequency (THz) | All | O | F | Mg | Zn | Sn |
| --- | --- | --- | --- | --- | --- | --- |
| 0.00 to 0.62 | 0.0026 | 0.0001 | 0.0007 | 0.0002 | 0.0007 | 0.0009 |
| 0.62 to 1.24 | 0.0449 | 0.0021 | 0.0103 | 0.0014 | 0.0111 | 0.0199 |
| 1.24 to 1.86 | 0.0831 | 0.0023 | 0.0160 | 0.0022 | 0.0200 | 0.0425 |
| 1.86 to 2.48 | 0.1157 | 0.0028 | 0.0239 | 0.0032 | 0.0282 | 0.0575 |
| 2.48 to 3.10 | 0.1367 | 0.0029 | 0.0341 | 0.0041 | 0.0466 | 0.0490 |
| 3.10 to 3.72 | 0.1441 | 0.0026 | 0.0582 | 0.0048 | 0.0483 | 0.0301 |
| 3.72 to 4.34 | 0.1791 | 0.0022 | 0.1019 | 0.0070 | 0.0471 | 0.0210 |
| 4.34 to 4.96 | 0.1784 | 0.0017 | 0.1125 | 0.0071 | 0.0427 | 0.0144 |
| 4.96 to 5.58 | 0.1780 | 0.0024 | 0.1112 | 0.0083 | 0.0440 | 0.0121 |
| 5.58 to 6.20 | 0.1582 | 0.0022 | 0.1018 | 0.0100 | 0.0339 | 0.0103 |
| 6.20 to 6.82 | 0.1484 | 0.0023 | 0.0915 | 0.0099 | 0.0344 | 0.0105 |
| 6.82 to 7.44 | 0.1427 | 0.0043 | 0.0933 | 0.0131 | 0.0244 | 0.0075 |
| 7.44 to 8.06 | 0.1340 | 0.0037 | 0.0915 | 0.0132 | 0.0215 | 0.0042 |
| 8.06 to 8.68 | 0.1300 | 0.0040 | 0.0940 | 0.0151 | 0.0144 | 0.0025 |
| 8.68 to 9.30 | 0.1218 | 0.0053 | 0.0869 | 0.0164 | 0.0112 | 0.0020 |
| 9.30 to 9.91 | 0.1189 | 0.0054 | 0.0844 | 0.0170 | 0.0102 | 0.0019 |
| 9.91 to 10.53 | 0.1008 | 0.0058 | 0.0735 | 0.0145 | 0.0057 | 0.0013 |
| 10.53 to 11.15 | 0.0889 | 0.0113 | 0.0556 | 0.0165 | 0.0041 | 0.0013 |
| 11.15 to 11.77 | 0.0943 | 0.0074 | 0.0627 | 0.0193 | 0.0036 | 0.0012 |
| 11.77 to 12.39 | 0.0903 | 0.0100 | 0.0517 | 0.0239 | 0.0036 | 0.0011 |
| 12.39 to 13.01 | 0.0896 | 0.0155 | 0.0503 | 0.0192 | 0.0033 | 0.0013 |
| 13.01 to 13.63 | 0.0726 | 0.0109 | 0.0462 | 0.0109 | 0.0038 | 0.0008 |
| 13.63 to 14.25 | 0.0762 | 0.0140 | 0.0479 | 0.0092 | 0.0039 | 0.0012 |
| 14.25 to 14.87 | 0.0797 | 0.0148 | 0.0495 | 0.0116 | 0.0028 | 0.0010 |
| 14.87 to 15.49 | 0.0873 | 0.0157 | 0.0538 | 0.0141 | 0.0026 | 0.0011 |
| 15.49 to 16.11 | 0.0689 | 0.0170 | 0.0373 | 0.0111 | 0.0023 | 0.0012 |
| 16.11 to 16.73 | 0.0442 | 0.0128 | 0.0208 | 0.0079 | 0.0019 | 0.0008 |
| 16.73 to 17.35 | 0.0284 | 0.0120 | 0.0098 | 0.0052 | 0.0009 | 0.0005 |
| 17.35 to 17.97 | 0.0236 | 0.0148 | 0.0048 | 0.0026 | 0.0011 | 0.0003 |
| 17.97 to 18.59 | 0.0387 | 0.0318 | 0.0036 | 0.0009 | 0.0020 | 0.0004 |

#### Heat capacity and entropy

With x = hν/kT, a mode adds k·x²eˣ/(eˣ − 1)² to the heat capacity, k[x/(eˣ − 1) − ln(1 − e⁻ˣ)] to the entropy, and hν/2 + kT ln(1 − e⁻ˣ) to the free energy. These are averaged over the mesh, and given per atom. The mean square frequency is 85.23 THz², which corresponds to a Debye temperature of (h/k)·√(5⟨ν²⟩/3) = 572 K.

| T (K) | Free energy (meV) | Energy (meV) | Entropy (k) | Cv (k) | Cv (J/(g K)) |
| --- | --- | --- | --- | --- | --- |
| 0 | 50.27 | 50.27 | 0.0000 | 0.0000 | 0.0000 |
| 30 | 50.21 | 50.44 | 0.0913 | 0.2086 | 0.0473 |
| 40 | 50.09 | 50.68 | 0.1709 | 0.3543 | 0.0803 |
| 50 | 49.91 | 51.06 | 0.2668 | 0.5123 | 0.1161 |
| 75 | 49.03 | 52.59 | 0.5499 | 0.9072 | 0.2056 |
| 100 | 47.52 | 54.93 | 0.8606 | 1.2611 | 0.2858 |
| 125 | 45.32 | 57.98 | 1.1752 | 1.5605 | 0.3537 |
| 150 | 42.46 | 61.62 | 1.4822 | 1.8065 | 0.4095 |
| 200 | 34.82 | 70.23 | 2.0548 | 2.1651 | 0.4908 |
| 250 | 24.84 | 80.10 | 2.5647 | 2.3968 | 0.5433 |
| 300 | 12.80 | 90.77 | 3.0161 | 2.5494 | 0.5779 |
| 350 | −1.08 | 101.99 | 3.4173 | 2.6530 | 0.6013 |
| 400 | −16.59 | 113.59 | 3.7766 | 2.7257 | 0.6178 |
| 450 | −33.57 | 125.45 | 4.1009 | 2.7784 | 0.6298 |
| 500 | −51.88 | 137.51 | 4.3957 | 2.8175 | 0.6386 |
| 600 | −92.06 | 162.04 | 4.9145 | 2.8705 | 0.6506 |
| 700 | −136.37 | 186.93 | 5.3597 | 2.9036 | 0.6581 |
| 800 | −184.27 | 212.05 | 5.7489 | 2.9255 | 0.6631 |
| 900 | −235.33 | 237.33 | 6.0944 | 2.9408 | 0.6666 |
| 1000 | −289.21 | 262.72 | 6.4049 | 2.9518 | 0.6691 |

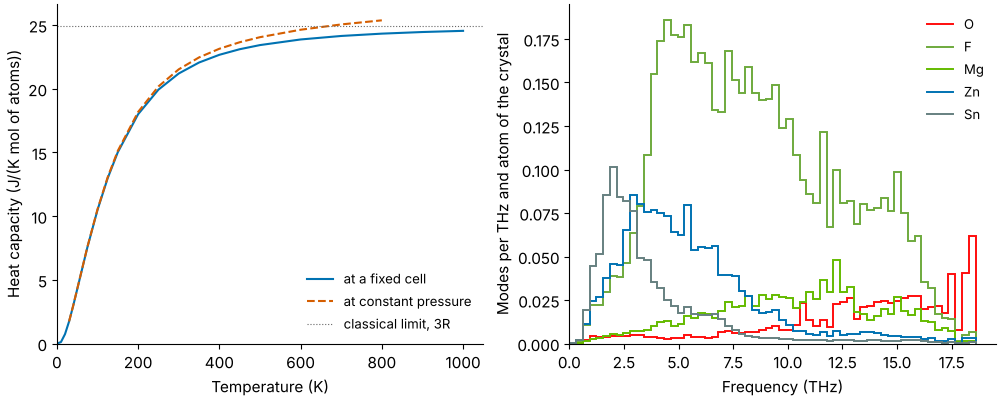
The lattice's heat capacity in F2 (left), and the density of the phonons from which it comes, divided among the elements by their shares of each mode's kinetic energy (right). The curve at constant pressure ends before the strain from warming passes 1.7% in the mean or 3% in one direction.

#### Stiffness

The cell was strained by ±0.6% in each of the six Voigt directions, with shears as engineering strains, and its atoms were relaxed each time. x, y and z are the Cartesian axes in which the conventional cell's unit vectors are a = (1.000, 0.003, 0.002), b = (0.094, 0.996, 0.002), c = (0.007, 0.327, 0.945). Stresses are in GPa, and positive in tension.

| Strain | xx | yy | zz | yz | xz | xy | Energy (meV/atom) | Largest shift (Å) |
| --- | --- | --- | --- | --- | --- | --- | --- | --- |
| +xx | 0.716 | 0.188 | 0.225 | 0.013 | −0.032 | −0.011 | 0.175 | 0.019 |
| −xx | −0.746 | −0.196 | −0.242 | −0.015 | 0.034 | 0.012 | 0.180 | 0.019 |
| +yy | 0.185 | 0.609 | 0.289 | −0.071 | 0.012 | 0.014 | 0.149 | 0.023 |
| −yy | −0.195 | −0.653 | −0.299 | 0.067 | −0.007 | −0.011 | 0.157 | 0.019 |
| +zz | 0.223 | 0.282 | 0.442 | −0.023 | −0.035 | −0.021 | 0.106 | 0.033 |
| −zz | −0.240 | −0.301 | −0.456 | 0.022 | 0.047 | 0.024 | 0.112 | 0.037 |
| +yz | 0.008 | −0.074 | −0.022 | 0.134 | 0.012 | 0.006 | 0.033 | 0.016 |
| −yz | −0.013 | 0.067 | 0.022 | −0.142 | −0.006 | −0.005 | 0.035 | 0.015 |
| +xz | −0.032 | 0.007 | −0.042 | 0.004 | 0.176 | 0.017 | 0.045 | 0.018 |
| −xz | 0.029 | −0.013 | 0.041 | −0.013 | −0.172 | −0.016 | 0.044 | 0.018 |
| +xy | −0.012 | 0.011 | −0.022 | 0.004 | 0.017 | 0.143 | 0.034 | 0.015 |
| −xy | 0.011 | −0.011 | 0.023 | −0.004 | −0.018 | −0.144 | 0.037 | 0.013 |

Each column of the stiffness is the difference between two such stresses over 0.012. So C₁₁ = (0.716 − (−0.746))/0.012 = 121.8 GPa. Making the matrix symmetric and giving it the relaxed structure's symmetry changes no entry by more than 0.4 GPa.

| C (GPa) | xx | yy | zz | yz | xz | xy |
| --- | --- | --- | --- | --- | --- | --- |
| xx | 121.8 | 31.9 | 38.8 | 2.0 | −5.3 | −1.9 |
| yy | 31.9 | 105.1 | 48.8 | −11.6 | 1.6 | 2.0 |
| zz | 38.8 | 48.8 | 74.9 | −3.7 | −6.9 | −3.8 |
| yz | 2.0 | −11.6 | −3.7 | 23.0 | 1.5 | 0.8 |
| xz | −5.3 | 1.6 | −6.9 | 1.5 | 29.0 | 2.8 |
| xy | −1.9 | 2.0 | −3.8 | 0.8 | 2.8 | 23.9 |

Its least eigenvalue is 19.7 GPa, so it resists every strain. Its inverse is the compliance S, and one over the sum of S's upper left nine entries is the static bulk modulus under even pressure, 57.3 GPa.

#### Grüneisen parameters

The force constants were calculated again in each of the twelve strained cells. A mode with eigenvector e and angular frequency ω then has γᵢ = −⟨e|∂D/∂εᵢ|e⟩/(2ω²) = −∂ln ω/∂εᵢ, where D is the dynamical matrix, and its volume parameter is the mean of γ along x, y and z. The optical modes at Γ are these. Modes within 0.005 THz share their mean. No separate long-range electric term is added to the phonons, so the splitting of longitudinal from transverse optical modes is missing at Γ and rough near it.

| Mode | THz | Mostly | γ xx | γ yy | γ zz | γ volume |
| --- | --- | --- | --- | --- | --- | --- |
| 4 | 1.25 | Sn 48% | 3.78 | 5.14 | −12.63 | −1.24 |
| 5 | 1.31 | Sn 48% | 10.02 | 11.66 | −19.99 | 0.56 |
| 6 | 1.66 | Sn 58% | 0.54 | 0.85 | −0.63 | 0.25 |
| 7 | 1.68 | Sn 53% | 4.27 | 5.86 | −2.25 | 2.63 |
| 8 | 1.83 | Sn 56% | 1.84 | 1.00 | 0.80 | 1.21 |
| 9 | 1.98 | Sn 54% | 3.18 | 4.74 | 0.46 | 2.79 |
| 10 | 2.07 | Sn 40% | 1.64 | 1.45 | 0.28 | 1.12 |
| 11 | 2.28 | Sn 43% | 0.21 | 1.56 | 0.16 | 0.64 |
| 12 | 2.32 | Sn 51% | 1.60 | 1.41 | 0.45 | 1.16 |
| 13 | 2.40 | Sn 49% | 0.73 | 1.70 | −0.47 | 0.65 |
| 14 | 2.54 | Sn 41% | 0.20 | 0.64 | 0.50 | 0.45 |
| 15 | 2.59 | Zn 41% | 1.54 | 1.66 | 1.32 | 1.51 |
| 16 | 2.67 | Sn 38% | 1.54 | 2.08 | 0.40 | 1.34 |
| 17 | 2.82 | Zn 36% | 0.14 | 0.59 | −0.27 | 0.15 |
| 18 | 2.87 | Zn 42% | 0.16 | 1.11 | 1.32 | 0.87 |
| 19 | 2.89 | Zn 36% | 0.84 | 0.93 | 0.73 | 0.83 |
| 20 | 3.04 | Zn 37% | 2.28 | 2.48 | 1.20 | 1.99 |
| 21 | 3.17 | Zn 46% | 0.56 | 1.01 | 3.22 | 1.60 |
| 22 | 3.28 | F 39% | −0.15 | 0.86 | 1.06 | 0.59 |
| 23 | 3.40 | Zn 35% | 0.08 | 0.83 | 0.76 | 0.56 |
| 24 | 3.45 | Zn 35% | 1.06 | 0.17 | 1.47 | 0.90 |
| 25 | 3.54 | F 49% | 0.36 | 0.57 | 1.77 | 0.90 |
| 26 | 3.65 | F 52% | 0.26 | 0.89 | 1.15 | 0.77 |
| 27 | 3.70 | F 43% | 0.20 | 0.94 | 0.84 | 0.66 |
| 28 | 3.76 | Zn 41% | 0.62 | 1.55 | 0.96 | 1.04 |
| 29 | 3.79 | F 52% | 0.13 | 0.61 | 1.51 | 0.75 |
| 30 | 3.93 | F 66% | 0.24 | 0.80 | 0.97 | 0.67 |
| 31 | 3.96 | F 46% | 1.26 | 1.35 | 1.40 | 1.34 |
| 32 | 4.04 | F 64% | 0.19 | 0.86 | 1.69 | 0.92 |
| 33 | 4.12 | F 53% | 0.13 | 0.19 | 0.51 | 0.28 |
| 34 | 4.22 | F 61% | 0.49 | 1.26 | 1.03 | 0.93 |
| 35 | 4.27 | F 53% | 0.62 | 1.07 | 0.07 | 0.59 |
| 36 | 4.30 | F 69% | 0.72 | 1.96 | 0.88 | 1.19 |
| 37 | 4.41 | F 78% | 0.05 | 0.00 | 0.03 | 0.03 |
| 38 | 4.50 | F 68% | 0.50 | 0.88 | 1.43 | 0.94 |
| 39 | 4.58 | F 68% | 0.21 | 0.56 | 0.61 | 0.46 |
| 40 | 4.59 | F 64% | 0.08 | 1.02 | 0.83 | 0.64 |
| 41 | 4.72 | F 67% | 0.65 | 0.35 | 0.36 | 0.45 |
| 42 | 4.82 | F 76% | 0.18 | 0.40 | 0.58 | 0.39 |
| 43 | 4.88 | F 57% | 0.14 | 0.63 | 1.24 | 0.67 |
| 44 | 4.89 | F 68% | 0.54 | 0.46 | 0.57 | 0.53 |
| 45 | 4.96 | F 62% | 0.41 | 1.21 | 0.41 | 0.68 |
| 46 | 5.00 | F 62% | −0.17 | 0.39 | 0.79 | 0.34 |
| 47 | 5.03 | F 72% | 0.03 | 0.66 | 0.23 | 0.31 |
| 48 | 5.14 | F 59% | 0.83 | 1.04 | −0.59 | 0.43 |
| 49 | 5.19 | F 54% | 0.52 | 0.80 | 0.42 | 0.58 |
| 50 | 5.25 | F 53% | 0.32 | 0.85 | 0.17 | 0.44 |
| 51 | 5.34 | F 57% | 0.34 | 0.47 | 0.19 | 0.33 |
| 52 | 5.45 | F 67% | 0.41 | 0.85 | 0.44 | 0.57 |
| 53 | 5.49 | F 50% | 0.52 | 0.68 | 0.99 | 0.73 |
| 54 | 5.62 | F 70% | 0.16 | 1.00 | 0.40 | 0.52 |
| 55 | 5.67 | F 80% | 0.73 | 0.44 | 0.47 | 0.55 |
| 56 | 5.73 | F 62% | 0.40 | 0.83 | −0.36 | 0.29 |
| 57 | 5.90 | F 69% | 0.08 | 0.18 | 0.18 | 0.15 |
| 58 | 5.91 | F 69% | 0.37 | 1.06 | 0.67 | 0.70 |
| 59 | 5.94 | F 52% | 0.61 | 0.68 | 0.59 | 0.63 |
| 60 | 6.09 | F 67% | 0.69 | 0.56 | −1.30 | −0.02 |
| 61 | 6.11 | F 75% | 0.36 | 0.73 | 0.33 | 0.47 |
| 62 | 6.15 | F 79% | 0.13 | 0.81 | 0.10 | 0.35 |
| 63 | 6.31 | F 56% | −0.10 | 0.81 | 0.32 | 0.34 |
| 64 | 6.40 | F 72% | 0.63 | 0.87 | 0.23 | 0.58 |
| 65 | 6.41 | F 55% | 0.14 | 0.80 | 0.77 | 0.57 |
| 66 | 6.50 | F 50% | −0.06 | 1.05 | 0.71 | 0.57 |
| 67 | 6.58 | F 62% | 0.52 | 0.59 | 1.38 | 0.83 |
| 68 | 6.80 | F 65% | 0.98 | 1.42 | 1.13 | 1.18 |
| 69 | 6.85 | F 50% | 0.50 | 0.40 | 0.92 | 0.61 |
| 70 | 6.88 | F 68% | 0.72 | 0.24 | 0.44 | 0.47 |
| 71 | 7.03 | F 60% | 0.57 | 0.79 | 0.56 | 0.64 |
| 72 | 7.04 | F 68% | 0.55 | 0.33 | 0.88 | 0.59 |
| 73 | 7.08 | F 61% | 0.56 | 0.68 | 0.66 | 0.63 |
| 74 | 7.33 | F 66% | 0.25 | 0.93 | 0.69 | 0.62 |
| 75 | 7.37 | F 69% | 0.29 | 1.18 | 0.02 | 0.50 |
| 76 | 7.40 | F 70% | 1.23 | 0.94 | 0.61 | 0.93 |
| 77 | 7.43 | F 76% | 0.47 | 0.92 | 1.24 | 0.88 |
| 78 | 7.57 | F 76% | 0.27 | 0.46 | 0.63 | 0.45 |
| 79 | 7.61 | F 45% | 0.43 | 0.12 | 0.32 | 0.29 |
| 80 | 7.67 | F 79% | 0.95 | 1.22 | 1.31 | 1.16 |
| 81 | 7.84 | F 71% | 0.84 | 1.21 | 1.21 | 1.09 |
| 82 | 7.96 | F 60% | 0.23 | 0.63 | 0.28 | 0.38 |
| 83 | 8.07 | F 69% | 0.69 | 0.78 | 0.58 | 0.68 |
| 84 | 8.15 | F 75% | 0.45 | 0.95 | 0.54 | 0.65 |
| 85 | 8.24 | F 70% | 0.46 | 1.02 | 0.67 | 0.72 |
| 86 | 8.30 | F 66% | 0.50 | 0.70 | 0.06 | 0.42 |
| 87 | 8.37 | F 73% | 0.59 | 0.91 | 1.14 | 0.88 |
| 88 | 8.58 | F 82% | 0.99 | 0.77 | 1.04 | 0.94 |
| 89 | 8.69 | F 71% | 0.85 | 1.22 | 0.15 | 0.74 |
| 90 | 8.75 | F 71% | 0.64 | 1.19 | 0.98 | 0.94 |
| 91 | 8.86 | F 74% | 0.44 | 0.73 | −0.65 | 0.17 |
| 92 | 9.00 | F 70% | 1.07 | 0.71 | 0.75 | 0.84 |
| 93 | 9.11 | F 71% | 0.63 | 0.40 | 0.04 | 0.36 |
| 94 | 9.22 | F 79% | 0.89 | 1.26 | 1.23 | 1.13 |
| 95 | 9.27 | F 80% | 1.09 | 1.44 | 2.15 | 1.56 |
| 96 | 9.33 | F 68% | 0.94 | 1.11 | 0.92 | 0.99 |
| 97 | 9.41 | F 48% | 0.78 | 1.37 | 0.52 | 0.89 |
| 98 | 9.59 | F 66% | 0.85 | 1.35 | 0.42 | 0.87 |
| 99 | 9.67 | F 87% | 0.35 | 0.42 | −1.34 | −0.19 |
| 100 | 9.72 | F 68% | 1.08 | 1.08 | 0.48 | 0.88 |
| 101 | 9.94 | F 65% | 0.22 | 0.41 | −0.40 | 0.07 |
| 102 | 10.03 | F 82% | 1.03 | 1.26 | 0.37 | 0.88 |
| 103 | 10.15 | F 78% | 1.02 | 1.02 | 0.78 | 0.94 |
| 104 | 10.32 | F 83% | 0.56 | 0.63 | 0.30 | 0.50 |
| 105 | 10.35 | F 75% | 0.88 | 1.28 | 0.46 | 0.87 |
| 106 | 10.54 | F 72% | 0.62 | 0.57 | 0.20 | 0.46 |
| 107 | 10.71 | F 50% | 0.83 | 0.82 | 1.18 | 0.94 |
| 108 | 10.78 | F 57% | 1.21 | 0.81 | 1.17 | 1.06 |
| 109 | 10.90 | F 62% | 1.21 | 0.58 | 0.80 | 0.87 |
| 110 | 11.07 | F 55% | 0.25 | 1.00 | −0.43 | 0.27 |
| 111 | 11.18 | F 59% | 0.48 | 1.23 | 0.72 | 0.81 |
| 112 | 11.50 | F 61% | 3.49 | 1.12 | 0.70 | 1.77 |
| 113 | 11.56 | F 66% | 0.97 | 1.44 | 0.93 | 1.11 |
| 114 | 11.70 | F 61% | 1.98 | 1.15 | 1.14 | 1.42 |
| 115 | 11.74 | F 71% | 0.67 | 1.06 | 0.61 | 0.78 |
| 116 | 12.03 | F 54% | 0.28 | 0.73 | 0.97 | 0.66 |
| 117 | 12.11 | F 61% | 3.66 | 0.46 | 0.19 | 1.44 |
| 118 | 12.28 | F 65% | 0.81 | 0.99 | 1.08 | 0.96 |
| 119 | 12.39 | F 53% | 0.62 | 0.65 | 1.18 | 0.81 |
| 120 | 12.44 | F 56% | 2.24 | 0.94 | 0.75 | 1.31 |
| 121 | 12.60 | F 53% | 1.19 | 0.29 | 0.40 | 0.63 |
| 122 | 12.74 | F 43% | 1.11 | 1.06 | 0.64 | 0.93 |
| 123 | 12.80 | F 57% | 0.91 | 0.57 | 0.78 | 0.75 |
| 124 | 12.98 | F 59% | 1.96 | 0.76 | 0.98 | 1.23 |
| 125 | 13.02 | F 54% | 1.27 | 0.87 | 0.82 | 0.99 |
| 126 | 13.20 | F 64% | 1.91 | 0.27 | 0.19 | 0.79 |
| 127 | 13.40 | F 55% | 1.53 | 0.82 | 0.58 | 0.98 |
| 128 | 13.42 | F 65% | 0.97 | 0.45 | 0.61 | 0.68 |
| 129 | 13.53 | F 71% | 1.34 | 0.87 | 0.23 | 0.81 |
| 130 | 13.82 | F 69% | 0.73 | 0.86 | 0.20 | 0.60 |
| 131 | 13.83 | F 46% | 0.94 | 0.98 | 0.43 | 0.78 |
| 132 | 13.93 | F 71% | 1.07 | 0.64 | 0.57 | 0.76 |
| 133 | 14.07 | F 60% | 1.30 | 1.33 | 0.31 | 0.98 |
| 134 | 14.17 | F 64% | 1.10 | 0.68 | 0.52 | 0.77 |
| 135 | 14.64 | F 68% | 0.28 | 0.38 | 0.64 | 0.43 |
| 136 | 14.78 | F 59% | 0.28 | 1.00 | 0.53 | 0.60 |
| 137 | 14.98 | F 74% | 1.02 | 1.28 | 0.59 | 0.96 |
| 138 | 15.08 | F 87% | 1.14 | 1.16 | 0.94 | 1.08 |
| 139 | 15.30 | F 63% | 0.54 | 1.03 | 0.37 | 0.65 |
| 140 | 15.43 | F 68% | 0.77 | 0.80 | 0.70 | 0.76 |
| 141 | 15.53 | F 51% | 0.56 | 0.64 | 0.53 | 0.58 |
| 142 | 15.68 | F 56% | 1.28 | 0.77 | 0.88 | 0.98 |
| 143 | 15.84 | F 47% | 2.55 | 0.16 | 0.31 | 1.01 |
| 144 | 16.04 | F 60% | 0.72 | 0.82 | 0.51 | 0.68 |
| 145 | 16.16 | F 42% | 0.34 | 0.99 | 0.78 | 0.71 |
| 146 | 16.27 | O 46% | 0.16 | 0.43 | 0.77 | 0.45 |
| 147 | 16.71 | O 55% | 0.63 | 1.27 | 0.48 | 0.79 |
| 148 | 17.46 | O 81% | 0.43 | 0.49 | 0.62 | 0.51 |
| 149 | 17.95 | O 80% | 0.54 | 0.64 | 0.48 | 0.55 |
| 150 | 18.21 | O 87% | 0.09 | 0.25 | 0.62 | 0.32 |

Over the whole mesh, with the branches numbered by frequency at each wave vector:

| Branch | Range (THz) | Mean γ | Its standard deviation | Heat capacity at 300 K (k) | Mostly |
| --- | --- | --- | --- | --- | --- |
| 1 | 0.25 to 1.04 | 0.31 | 2.06 | 0.998 | Sn 45% |
| 2 | 0.31 to 1.26 | 1.37 | 0.93 | 0.998 | Sn 44% |
| 3 | 0.50 to 1.50 | 1.66 | 0.96 | 0.997 | Sn 47% |
| 4 | 1.23 to 1.68 | 0.71 | 0.72 | 0.995 | Sn 48% |
| 5 | 1.31 to 1.77 | 1.07 | 0.55 | 0.995 | Sn 52% |
| 6 | 1.55 to 1.88 | 1.15 | 0.51 | 0.994 | Sn 53% |
| 7 | 1.68 to 2.01 | 1.12 | 0.48 | 0.993 | Sn 53% |
| 8 | 1.77 to 2.13 | 1.43 | 0.49 | 0.992 | Sn 54% |
| 9 | 1.94 to 2.24 | 1.38 | 0.48 | 0.991 | Sn 50% |
| 10 | 2.01 to 2.31 | 1.33 | 0.51 | 0.990 | Sn 47% |
| 11 | 2.10 to 2.41 | 1.20 | 0.48 | 0.989 | Sn 48% |
| 12 | 2.20 to 2.54 | 1.08 | 0.44 | 0.988 | Sn 48% |
| 13 | 2.39 to 2.66 | 1.27 | 0.46 | 0.987 | Sn 47% |
| 14 | 2.51 to 2.74 | 1.04 | 0.39 | 0.986 | Sn 40% |
| 15 | 2.55 to 2.84 | 1.05 | 0.31 | 0.985 | Sn 38% |
| 16 | 2.64 to 2.91 | 1.07 | 0.35 | 0.984 | Sn 35% |
| 17 | 2.74 to 3.00 | 1.07 | 0.42 | 0.982 | Sn 35% |
| 18 | 2.82 to 3.09 | 0.92 | 0.41 | 0.981 | Zn 36% |
| 19 | 2.88 to 3.15 | 1.14 | 0.31 | 0.981 | Zn 38% |
| 20 | 2.98 to 3.26 | 1.15 | 0.46 | 0.979 | Zn 36% |
| 21 | 3.11 to 3.31 | 1.00 | 0.35 | 0.978 | Zn 37% |
| 22 | 3.22 to 3.40 | 0.83 | 0.30 | 0.977 | F 38% |
| 23 | 3.28 to 3.48 | 0.82 | 0.23 | 0.976 | F 37% |
| 24 | 3.38 to 3.62 | 0.82 | 0.26 | 0.974 | F 44% |
| 25 | 3.46 to 3.66 | 0.75 | 0.25 | 0.973 | F 46% |
| 26 | 3.59 to 3.72 | 0.76 | 0.20 | 0.972 | F 45% |
| 27 | 3.66 to 3.80 | 0.78 | 0.22 | 0.971 | F 47% |
| 28 | 3.71 to 3.87 | 0.77 | 0.23 | 0.970 | F 53% |
| 29 | 3.80 to 3.96 | 0.84 | 0.24 | 0.969 | F 56% |
| 30 | 3.87 to 4.01 | 0.80 | 0.21 | 0.968 | F 58% |
| 31 | 3.94 to 4.08 | 0.81 | 0.22 | 0.966 | F 59% |
| 32 | 4.02 to 4.15 | 0.73 | 0.20 | 0.965 | F 58% |
| 33 | 4.07 to 4.22 | 0.73 | 0.18 | 0.964 | F 58% |
| 34 | 4.16 to 4.30 | 0.73 | 0.17 | 0.963 | F 58% |
| 35 | 4.22 to 4.35 | 0.75 | 0.17 | 0.962 | F 60% |
| 36 | 4.30 to 4.43 | 0.70 | 0.21 | 0.961 | F 59% |
| 37 | 4.35 to 4.51 | 0.62 | 0.21 | 0.959 | F 62% |
| 38 | 4.40 to 4.56 | 0.62 | 0.20 | 0.958 | F 63% |
| 39 | 4.47 to 4.63 | 0.57 | 0.19 | 0.957 | F 63% |
| 40 | 4.54 to 4.69 | 0.58 | 0.20 | 0.956 | F 63% |
| 41 | 4.62 to 4.76 | 0.64 | 0.23 | 0.954 | F 64% |
| 42 | 4.69 to 4.82 | 0.66 | 0.20 | 0.953 | F 65% |
| 43 | 4.76 to 4.90 | 0.60 | 0.18 | 0.952 | F 63% |
| 44 | 4.85 to 4.97 | 0.56 | 0.19 | 0.950 | F 64% |
| 45 | 4.92 to 5.06 | 0.44 | 0.17 | 0.949 | F 67% |
| 46 | 4.98 to 5.12 | 0.45 | 0.20 | 0.947 | F 67% |
| 47 | 5.04 to 5.20 | 0.47 | 0.18 | 0.946 | F 67% |
| 48 | 5.13 to 5.26 | 0.56 | 0.18 | 0.944 | F 63% |
| 49 | 5.20 to 5.33 | 0.54 | 0.19 | 0.943 | F 59% |
| 50 | 5.28 to 5.38 | 0.54 | 0.18 | 0.941 | F 59% |
| 51 | 5.34 to 5.45 | 0.50 | 0.20 | 0.940 | F 60% |
| 52 | 5.40 to 5.51 | 0.54 | 0.17 | 0.939 | F 61% |
| 53 | 5.49 to 5.58 | 0.51 | 0.14 | 0.937 | F 61% |
| 54 | 5.55 to 5.68 | 0.46 | 0.17 | 0.936 | F 61% |
| 55 | 5.62 to 5.77 | 0.37 | 0.12 | 0.934 | F 65% |
| 56 | 5.69 to 5.83 | 0.43 | 0.15 | 0.932 | F 66% |
| 57 | 5.76 to 5.91 | 0.44 | 0.12 | 0.930 | F 65% |
| 58 | 5.87 to 6.00 | 0.49 | 0.13 | 0.928 | F 65% |
| 59 | 5.92 to 6.04 | 0.50 | 0.13 | 0.927 | F 65% |
| 60 | 5.99 to 6.17 | 0.51 | 0.13 | 0.925 | F 64% |
| 61 | 6.06 to 6.23 | 0.54 | 0.16 | 0.923 | F 62% |
| 62 | 6.16 to 6.29 | 0.50 | 0.13 | 0.921 | F 64% |
| 63 | 6.23 to 6.39 | 0.54 | 0.13 | 0.919 | F 64% |
| 64 | 6.32 to 6.48 | 0.57 | 0.11 | 0.917 | F 63% |
| 65 | 6.40 to 6.53 | 0.55 | 0.09 | 0.915 | F 64% |
| 66 | 6.49 to 6.64 | 0.58 | 0.10 | 0.913 | F 59% |
| 67 | 6.54 to 6.72 | 0.64 | 0.11 | 0.911 | F 58% |
| 68 | 6.63 to 6.83 | 0.62 | 0.13 | 0.909 | F 61% |
| 69 | 6.72 to 6.91 | 0.61 | 0.10 | 0.907 | F 59% |
| 70 | 6.83 to 7.06 | 0.59 | 0.13 | 0.904 | F 64% |
| 71 | 6.90 to 7.12 | 0.62 | 0.14 | 0.901 | F 64% |
| 72 | 7.02 to 7.18 | 0.62 | 0.12 | 0.899 | F 64% |
| 73 | 7.12 to 7.26 | 0.67 | 0.15 | 0.897 | F 67% |
| 74 | 7.19 to 7.34 | 0.63 | 0.14 | 0.895 | F 67% |
| 75 | 7.27 to 7.42 | 0.64 | 0.15 | 0.893 | F 69% |
| 76 | 7.36 to 7.50 | 0.65 | 0.15 | 0.890 | F 67% |
| 77 | 7.45 to 7.59 | 0.67 | 0.13 | 0.888 | F 66% |
| 78 | 7.52 to 7.67 | 0.75 | 0.15 | 0.886 | F 67% |
| 79 | 7.60 to 7.76 | 0.75 | 0.20 | 0.883 | F 70% |
| 80 | 7.70 to 7.85 | 0.83 | 0.13 | 0.880 | F 70% |
| 81 | 7.80 to 7.95 | 0.80 | 0.13 | 0.878 | F 71% |
| 82 | 7.90 to 8.05 | 0.79 | 0.16 | 0.875 | F 68% |
| 83 | 7.99 to 8.15 | 0.73 | 0.17 | 0.872 | F 69% |
| 84 | 8.08 to 8.25 | 0.73 | 0.13 | 0.869 | F 71% |
| 85 | 8.20 to 8.34 | 0.76 | 0.13 | 0.866 | F 71% |
| 86 | 8.29 to 8.42 | 0.72 | 0.16 | 0.864 | F 73% |
| 87 | 8.36 to 8.52 | 0.73 | 0.16 | 0.861 | F 73% |
| 88 | 8.43 to 8.61 | 0.85 | 0.19 | 0.858 | F 75% |
| 89 | 8.54 to 8.75 | 0.92 | 0.17 | 0.855 | F 73% |
| 90 | 8.64 to 8.89 | 0.88 | 0.19 | 0.851 | F 72% |
| 91 | 8.73 to 9.01 | 0.83 | 0.30 | 0.848 | F 71% |
| 92 | 8.82 to 9.10 | 0.89 | 0.24 | 0.845 | F 70% |
| 93 | 8.86 to 9.20 | 0.98 | 0.21 | 0.842 | F 72% |
| 94 | 8.97 to 9.30 | 0.94 | 0.20 | 0.839 | F 71% |
| 95 | 9.09 to 9.38 | 0.88 | 0.23 | 0.835 | F 71% |
| 96 | 9.21 to 9.52 | 0.63 | 0.24 | 0.832 | F 71% |
| 97 | 9.27 to 9.58 | 0.68 | 0.22 | 0.830 | F 71% |
| 98 | 9.34 to 9.70 | 0.63 | 0.17 | 0.827 | F 71% |
| 99 | 9.51 to 9.75 | 0.63 | 0.23 | 0.823 | F 72% |
| 100 | 9.56 to 9.91 | 0.70 | 0.19 | 0.820 | F 71% |
| 101 | 9.65 to 10.01 | 0.54 | 0.23 | 0.816 | F 72% |
| 102 | 9.88 to 10.07 | 0.57 | 0.17 | 0.812 | F 70% |
| 103 | 9.99 to 10.24 | 0.59 | 0.17 | 0.808 | F 75% |
| 104 | 10.07 to 10.34 | 0.70 | 0.19 | 0.804 | F 75% |
| 105 | 10.20 to 10.58 | 0.79 | 0.18 | 0.799 | F 73% |
| 106 | 10.32 to 10.72 | 0.77 | 0.15 | 0.795 | F 70% |
| 107 | 10.41 to 10.81 | 0.76 | 0.20 | 0.790 | F 58% |
| 108 | 10.58 to 10.91 | 0.95 | 0.21 | 0.786 | F 63% |
| 109 | 10.70 to 11.09 | 0.91 | 0.17 | 0.782 | F 63% |
| 110 | 10.80 to 11.30 | 0.72 | 0.24 | 0.777 | F 61% |
| 111 | 11.01 to 11.43 | 1.07 | 0.21 | 0.771 | F 68% |
| 112 | 11.18 to 11.55 | 1.17 | 0.26 | 0.765 | F 66% |
| 113 | 11.32 to 11.66 | 0.98 | 0.22 | 0.760 | F 65% |
| 114 | 11.42 to 11.75 | 0.97 | 0.19 | 0.756 | F 68% |
| 115 | 11.61 to 11.97 | 0.94 | 0.15 | 0.752 | F 66% |
| 116 | 11.68 to 12.05 | 0.87 | 0.15 | 0.748 | F 63% |
| 117 | 11.90 to 12.15 | 1.01 | 0.17 | 0.741 | F 56% |
| 118 | 12.07 to 12.32 | 0.94 | 0.19 | 0.736 | F 54% |
| 119 | 12.14 to 12.41 | 0.87 | 0.19 | 0.733 | F 56% |
| 120 | 12.26 to 12.60 | 0.84 | 0.19 | 0.728 | F 57% |
| 121 | 12.40 to 12.67 | 0.84 | 0.12 | 0.723 | F 59% |
| 122 | 12.51 to 12.82 | 0.77 | 0.10 | 0.719 | F 55% |
| 123 | 12.67 to 12.90 | 0.77 | 0.10 | 0.713 | F 54% |
| 124 | 12.86 to 13.06 | 0.83 | 0.15 | 0.708 | F 58% |
| 125 | 12.96 to 13.20 | 0.88 | 0.12 | 0.702 | F 64% |
| 126 | 13.12 to 13.44 | 0.86 | 0.14 | 0.695 | F 63% |
| 127 | 13.34 to 13.56 | 0.88 | 0.10 | 0.690 | F 64% |
| 128 | 13.44 to 13.74 | 0.93 | 0.13 | 0.684 | F 62% |
| 129 | 13.60 to 13.95 | 0.73 | 0.11 | 0.677 | F 68% |
| 130 | 13.79 to 14.12 | 0.79 | 0.12 | 0.671 | F 61% |
| 131 | 13.88 to 14.33 | 0.82 | 0.13 | 0.665 | F 62% |
| 132 | 13.96 to 14.42 | 0.82 | 0.11 | 0.660 | F 62% |
| 133 | 14.10 to 14.55 | 0.92 | 0.11 | 0.654 | F 62% |
| 134 | 14.20 to 14.68 | 0.78 | 0.12 | 0.649 | F 60% |
| 135 | 14.59 to 14.88 | 0.76 | 0.15 | 0.642 | F 64% |
| 136 | 14.76 to 15.01 | 0.89 | 0.16 | 0.637 | F 64% |
| 137 | 14.90 to 15.10 | 0.96 | 0.12 | 0.632 | F 65% |
| 138 | 15.04 to 15.26 | 0.88 | 0.16 | 0.627 | F 60% |
| 139 | 15.22 to 15.41 | 0.73 | 0.12 | 0.620 | F 59% |
| 140 | 15.35 to 15.55 | 0.77 | 0.09 | 0.615 | F 60% |
| 141 | 15.47 to 15.77 | 0.71 | 0.09 | 0.609 | F 54% |
| 142 | 15.69 to 15.99 | 0.72 | 0.11 | 0.602 | F 52% |
| 143 | 15.91 to 16.19 | 0.73 | 0.11 | 0.595 | F 57% |
| 144 | 15.98 to 16.28 | 0.64 | 0.07 | 0.590 | F 51% |
| 145 | 16.15 to 16.75 | 0.65 | 0.09 | 0.578 | F 49% |
| 146 | 16.29 to 17.04 | 0.70 | 0.10 | 0.568 | O 43% |
| 147 | 16.68 to 17.42 | 0.70 | 0.12 | 0.553 | O 42% |
| 148 | 17.44 to 17.75 | 0.52 | 0.11 | 0.538 | O 62% |
| 149 | 17.95 to 18.40 | 0.59 | 0.09 | 0.516 | O 79% |
| 150 | 18.22 to 18.59 | 0.34 | 0.04 | 0.509 | O 85% |

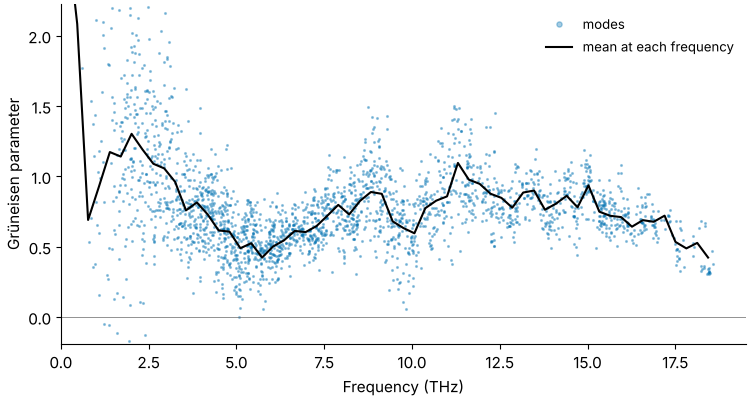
The volume Grüneisen parameters of 2,500 modes of F2 picked at random from the mesh, of which 21 lie outside the plot. A positive one softens as the crystal swells. Modes with a negative one hold 0.6% of the heat capacity at 300 K.

#### Expansion to first order

Warming at a fixed cell builds up a thermal pressure, positive in compression, whose slope with temperature is Σ c·γᵢ/V over the modes, where c is a mode's heat capacity. Letting the cell yield turns that into α = S·Σ c·γ/V. At 300 K, Cv = 2.5494 k per atom and V = 12.807 Å³ per atom, so Cv/V = 2.7483 MPa/K.

| Direction | γ, weighted by heat capacity | Thermal pressure's slope (MPa/K) | α (10⁻⁶/K) |
| --- | --- | --- | --- |
| xx | 0.837 | 2.301 | 13.96 |
| yy | 1.098 | 3.018 | 34.88 |
| zz | 0.390 | 1.071 | −18.27 |
| yz | −0.032 | −0.087 | 11.81 |
| xz | −0.276 | −0.758 | −29.55 |
| xy | −0.068 | −0.188 | −9.44 |

The first three add up to a volume coefficient of 30.6×10⁻⁶/K, and the shears are engineering strains. The tensor's principal values are −24.3, 17.3, 37.5×10⁻⁶/K. Zero-point motion alone swells the static cell by 0.74% in volume. The heat capacity at constant pressure adds T·V·α·C·α, which is 0.0392 k per atom at 300 K.

| T (K) | γ = αBV/Cv | α along a (10⁻⁶/K) | along b | along c | α volume | Volume over the static one (%) | Cp (J/(K mol of atoms)) |
| --- | --- | --- | --- | --- | --- | --- | --- |
| 30 | 0.270 | 4.08 | 12.91 | −11.98 | 1.06 | 0.744 | 1.739 |
| 40 | 0.442 | 4.87 | 15.78 | −13.00 | 2.94 | 0.746 | 2.955 |
| 50 | 0.515 | 5.42 | 17.91 | −13.15 | 4.96 | 0.750 | 4.273 |
| 75 | 0.575 | 6.56 | 21.85 | −12.47 | 9.81 | 0.768 | 7.572 |
| 100 | 0.597 | 7.77 | 24.78 | −11.65 | 14.15 | 0.798 | 10.536 |
| 125 | 0.610 | 8.98 | 27.06 | −10.99 | 17.89 | 0.838 | 13.052 |
| 150 | 0.619 | 10.09 | 28.84 | −10.49 | 21.01 | 0.887 | 15.128 |
| 200 | 0.629 | 11.85 | 31.32 | −9.81 | 25.61 | 1.004 | 18.179 |
| 250 | 0.635 | 13.05 | 32.85 | −9.40 | 28.60 | 1.141 | 20.179 |
| 300 | 0.638 | 13.87 | 33.83 | −9.14 | 30.57 | 1.289 | 21.523 |
| 350 | 0.640 | 14.43 | 34.48 | −8.97 | 31.91 | 1.445 | 22.459 |
| 400 | 0.641 | 14.82 | 34.94 | −8.85 | 32.84 | 1.607 | 23.138 |
| 450 | 0.642 | 15.11 | 35.27 | −8.77 | 33.52 | 1.773 | 23.649 |
| 500 | 0.642 | 15.33 | 35.51 | −8.70 | 34.03 | 1.942 | 24.047 |
| 600 | 0.643 | 15.62 | 35.83 | −8.62 | 34.71 | 2.286 | 24.630 |
| 700 | 0.644 | 15.80 | 36.04 | −8.57 | 35.14 | 2.635 | 25.046 |
| 800 | 0.644 | 15.93 | 36.17 | −8.53 | 35.42 | 2.988 | 25.369 |

Under 30 K the mesh is too coarse for the few modes that count. By 900 K the strain from warming has passed 1.7% in the mean or 3% in one direction, and a theory of first order gives no value.

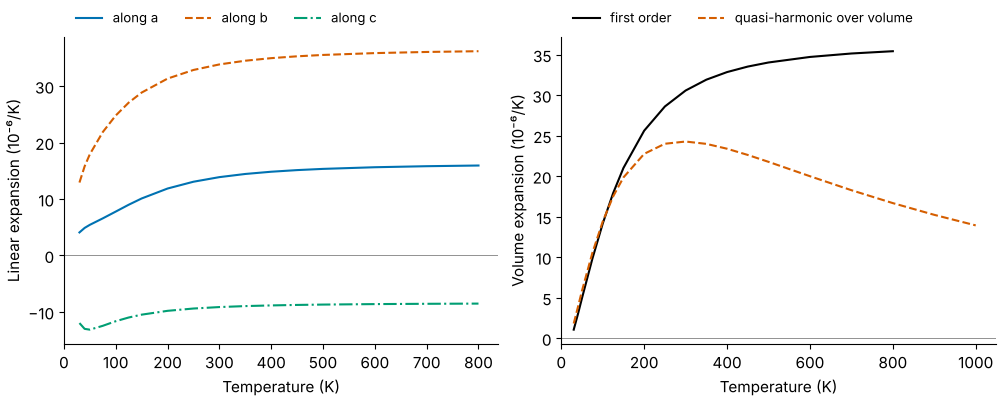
The coefficients of thermal expansion of F2, along the conventional cell's axes to first order (left) and of its volume (right). The first-order curves end before the strain from warming passes 1.7% in the mean or 3% in one direction. The quasi-harmonic curve ends where its least free energy leaves the volumes in the fit, or at 1,000 K.

#### The quasi-harmonic approximation over volume

At each of these volumes the cell's shape and the atoms were relaxed in the static potential, and the phonons were calculated again. Energies are in meV per atom, the static one being measured from the static minimum.

| Change (%) | Volume (Å³/atom) | Static energy | Static pressure (GPa) | Lowest mode (THz) | Mean (THz) | Phonons' free energy at 0 K | 300 K | 600 K | 900 K | In the fit |
| --- | --- | --- | --- | --- | --- | --- | --- | --- | --- | --- |
| −3.5 | 12.359 | 3.12 | 2.367 | 0.27 | 8.322 | 51.62 | 15.15 | −87.90 | −229.24 | no |
| −2.0 | 12.551 | 0.97 | 1.249 | 0.26 | 8.219 | 50.99 | 14.04 | −89.87 | −232.12 | no |
| −1.0 | 12.679 | 0.23 | 0.594 | 0.25 | 8.159 | 50.62 | 13.40 | −91.00 | −233.78 | yes |
| 0.0 | 12.807 | 0.00 | 0.000 | 0.24 | 8.104 | 50.27 | 12.80 | −92.06 | −235.33 | yes |
| 1.0 | 12.935 | 0.22 | −0.550 | 0.20 | 8.042 | 49.89 | 11.94 | −93.64 | −237.66 | yes |
| 2.0 | 13.063 | 0.84 | −1.030 | 0.22 | 8.001 | 49.63 | 11.67 | −94.08 | −238.29 | yes |
| 3.5 | 13.256 | 2.47 | −1.675 | 0.21 | 7.937 | 49.24 | 11.03 | −95.20 | −239.92 | yes |
| 5.0 | 13.448 | 4.85 | −2.286 | 0.24 | 7.863 | 48.78 | 10.06 | −96.98 | −242.54 | no |
| 7.0 | 13.704 | 9.10 | −3.013 | 0.22 | 7.773 | 48.22 | 9.00 | −98.89 | −245.35 | no |
| 9.5 | 14.024 | 15.92 | −3.789 | 0.21 | 7.662 | 47.53 | 7.43 | −101.81 | −249.66 | no |

Modes that are imaginary or under 0.1 THz are left out of the sums, and take their entropy with them. So the fit uses the longest run of volumes round the static one in which a real lowest mode keeps a third of its frequency, the share that is left out changes by under 0.05%, the cell relaxed, and the results lie on smooth curves.

The static energy is fitted by a third-order Birch–Murnaghan curve, which gives the calculated pressures within 0.02 GPa, and the phonons' free energy by a parabola, which misses it at 300 K by at most 0.145 meV per atom. Their sum F is least at the equilibrium volume. There B = V·∂²F/∂V², α = (∂s/∂V)/B with s the entropy, and Cp = Cv + T·V·B·α².

| T (K) | Volume (Å³/atom) | B (GPa) | α volume (10⁻⁶/K) | The same to first order | Cp (J/(K mol of atoms)) |
| --- | --- | --- | --- | --- | --- |
| 0 | 12.9037 | 57.2 | 0.0 | 0.0 | 0.000 |
| 50 | 12.9048 | 57.8 | 5.9 | 5.0 | 4.311 |
| 75 | 12.9076 | 58.4 | 10.5 | 9.8 | 7.606 |
| 100 | 12.9116 | 59.0 | 14.4 | 14.1 | 10.561 |
| 125 | 12.9168 | 59.6 | 17.5 | 17.9 | 13.062 |
| 150 | 12.9229 | 60.3 | 19.8 | 21.0 | 15.118 |
| 200 | 12.9367 | 61.7 | 22.8 | 25.6 | 18.118 |
| 250 | 12.9520 | 63.1 | 24.0 | 28.6 | 20.059 |
| 300 | 12.9675 | 64.6 | 24.3 | 30.6 | 21.338 |
| 350 | 12.9832 | 66.2 | 24.0 | 31.9 | 22.208 |
| 400 | 12.9986 | 67.8 | 23.4 | 32.8 | 22.819 |
| 450 | 13.0136 | 69.5 | 22.6 | 33.5 | 23.262 |
| 500 | 13.0280 | 71.2 | 21.8 | 34.0 | 23.590 |
| 600 | 13.0553 | 74.6 | 20.0 | 34.7 | 24.033 |
| 700 | 13.0803 | 78.2 | 18.3 | 35.1 | 24.306 |
| 800 | 13.1031 | 81.9 | 16.7 | 35.4 | 24.485 |
| 900 | 13.1240 | 85.7 | 15.2 | none | 24.607 |
| 1000 | 13.1432 | 89.6 | 13.9 | none | 24.693 |

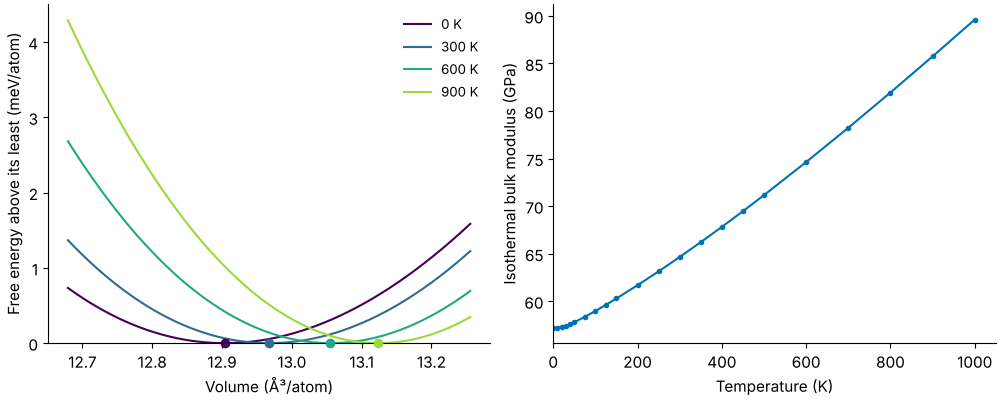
The fitted quasi-harmonic free energy of F2 against volume, each curve measured from its own lowest value, with a dot on each minimum that lies inside the range (left). The bulk modulus is the curvature at the minimum (right).

#### Error bars

The first-order calculation was repeated with a supercell of 1500 atoms, a mesh of 6×4×4 and strains of ±1.0%. Its lowest mode is 0.38 THz. At 300 K the two runs give the following.

| Run | α along a (10⁻⁶/K) | along b | along c | α volume | γ = αBV/Cv | Static B (GPa) | Cp (J/(K mol of atoms)) | Entropy (J/(K mol of atoms)) |
| --- | --- | --- | --- | --- | --- | --- | --- | --- |
| Main | 13.87 | 33.83 | −9.14 | 30.57 | 0.64 | 57.34 | 21.52 | 25.08 |
| Repeated | 13.67 | 24.79 | −2.19 | 30.45 | 0.62 | 56.37 | 21.41 | 25.08 |

The fit over volume was repeated without an outer volume.

| Fit | B (GPa) | α volume (10⁻⁶/K) |
| --- | --- | --- |
| All volumes | 64.65 | 24.27 |
| Without the smallest | 68.46 | 24.20 |
| Without the largest | 69.03 | 20.87 |

| Value | Source | Arithmetic | Change |
| --- | --- | --- | --- |
| Volume expansion, first order (10⁻⁶/K) | supercell, mesh and strain | 30.45 − 30.57 | −0.12 |
| Volume expansion, first order (10⁻⁶/K) | the two theories | 24.27 − 30.57 | −6.30 |
| Volume expansion, quasi-harmonic over volume (10⁻⁶/K) | the two theories | 30.57 − 24.27 | 6.30 |
| Volume expansion, quasi-harmonic over volume (10⁻⁶/K) | the fit's range | 20.87 − 24.27 | −3.40 |
| Grüneisen parameter, αBV/Cv | supercell, mesh and strain | 0.62 − 0.64 | −0.02 |
| Grüneisen parameter, αBV/Cv | the two theories | −6.30 × 0.0209, which is BV/Cv in 10⁶ K | −0.13 |
| Cp (J/(K mol of atoms)) | supercell, mesh and strain | 21.41 − 21.52 | −0.11 |
| Cp (J/(K mol of atoms)) | the expansion's bar | 2 × 6.30/79.10 × 0.33, which is Cp − Cv; 79.10 is the sum of the principal expansions without their signs | 0.05 |
| Vibrational entropy (J/(K mol of atoms)) | supercell, mesh and strain | 25.08 − 25.08 | 0.00 |
| Static bulk modulus (GPa) | supercell, mesh and strain | 56.37 − 57.34 | −0.97 |
| Bulk modulus, quasi-harmonic over volume (GPa) | the fit's range | 69.03 − 64.65 | 4.38 |

A value's bar is the root of the sum of the squares of its changes, and at least one in the last place that is printed.

### The polymorph's values

| At 300 K | Value | Error bar | The bar covers |
| --- | --- | --- | --- |
| Volume expansion, first order (10⁻⁶/K) | 30.6 | ±6.3 | supercell, mesh and strain; the two theories |
| Volume expansion, quasi-harmonic over volume (10⁻⁶/K) | 24.3 | ±7.2 | the two theories; the fit's range |
| Grüneisen parameter, αBV/Cv | 0.64 | ±0.13 | supercell, mesh and strain; the two theories |
| Cp (J/(K mol of atoms)) | 21.52 | ±0.12 | supercell, mesh and strain; the expansion's bar |
| Vibrational entropy (J/(K mol of atoms)) | 25.08 | ±0.01 | supercell, mesh and strain |
| Static bulk modulus (GPa) | 57.3 | ±1.0 | supercell, mesh and strain |
| Bulk modulus, quasi-harmonic over volume (GPa) | 64.6 | ±4.4 | the fit's range |
| Cp (J/(g K)) | 0.587 | ±0.003 | supercell, mesh and strain; the expansion's bar |
| Debye temperature of the hot limit, from the mean square frequency (K) | 572 | not calculated | nothing |

The linear expansion of F2 at 300 K, to first order and in 10⁻⁶/K, is:

| Run | Along a | Along b | Along c | Least principal value | Middle | Greatest |
| --- | --- | --- | --- | --- | --- | --- |
| Main | 13.9 | 33.8 | −9.1 | −24.3 | 17.3 | 37.5 |
| Repeated with other settings | 13.7 | 24.8 | −2.2 | −11.0 | 12.2 | 29.3 |

As a test, six supercells were drawn from the harmonic phonons' own distribution of displacements, with zero-point motion. This is the rms force that the harmonic constants miss in them, as a share of the whole, at the first of 100, 300 and 600 K where it passes 40%. The test's supercell is smaller than the phonons', and has harmonic constants of its own. A large share need not shift an element's mean frequency much.

| T (K) | All atoms of F2 | O | F | Mg | Zn | Sn |
| --- | --- | --- | --- | --- | --- | --- |
| 600 | 68% | 33% | 69% | 41% | 76% | 74% |

No bar covers anharmonicity beyond the quasi-harmonic level or the functional's error. In F2 68% of the rms force at 600 K isn't harmonic, so its values at that temperature and above are rough. No separate long-range electric term is added to the phonons, so the splitting of longitudinal from transverse optical modes is missing at Γ and rough near it. Values above room temperature assume that the phase survives.

The quasi-harmonic bulk modulus rises on warming here, which is suspect. The scan over volume keeps the shape of least static energy at each volume, and not that of least free energy. In another structure, where that was tested by freeing all six strains, it had left the expansion above 300 K too low. So the quasi-harmonic values are rough, most of all when hot.



Further known sources of error: the size of the finite steps or strains.

## Powder patterns and thermal motion of polymorph F2

DFT here is VASP in r²SCAN+rVV10.

The phonons here are calculated in the learned interatomic potential that was used for the structure search.

A powder pattern is how a laboratory would recognise the phase. The lines' places follow from the cell by Bragg's law, λ = 2d sin θ, and their strengths from the structure factor F = Σ f·exp(−2π² g·U·g)·exp(2πi g·r), summed over the atoms. Here g is the reciprocal vector of length 1/d, r an atom's place, U its tensor of mean square displacements, and f its scattering strength. For X-rays f starts at the atomic number and falls with sin θ/λ, and for neutrons it's a fixed length, which doesn't grow with the atomic number. Both come from standard tables for neutral, natural atoms. The wavelength is set to λ = 1.5406 Å (copper Kα₁) throughout.

Polymorph F2's values are those of ordering F2-1 (P1, 50 atoms) alone. It stands for 100% of the weight at 300 K, which is its own and that of any other orderings that weren't calculated and are assigned to it. It is periodic, so disorder among the sites isn't included.

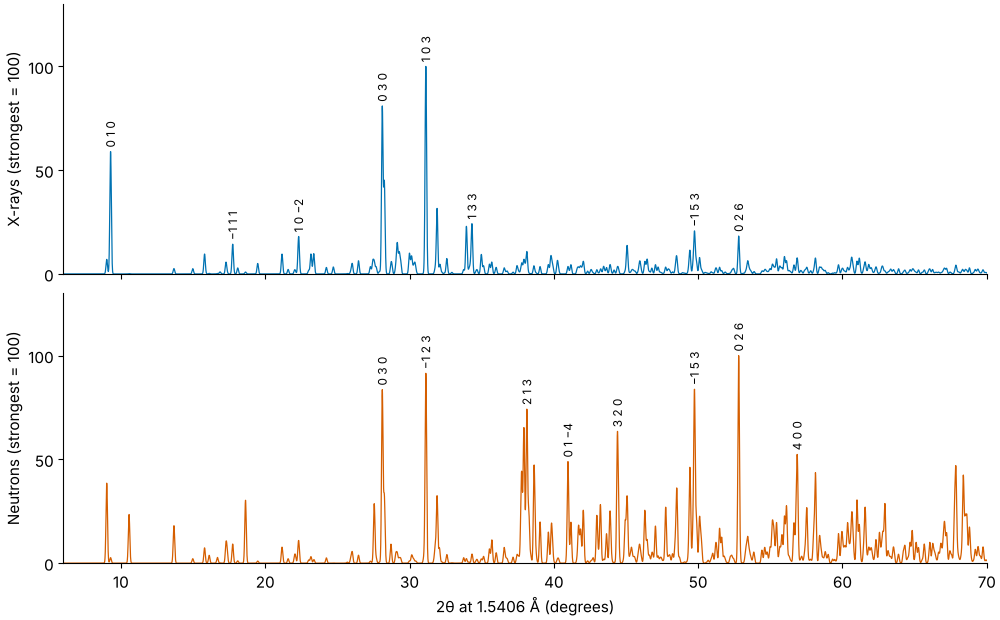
The calculated powder pattern of F2, for X-rays (top) and neutrons (bottom). Lines are given a full width of 0.12°, and some strong peaks are labelled, in the conventional cell of F2, by the reflection that adds the most at their top.

### Polymorph F2

DFT's static cell, in P1, has a = 6.461, b = 10.016 and c = 10.418 Å, with α = 71.0°, β = 89.8° and γ = 84.7°. The thermal strain comes from the learned potential's phonons in twelve strained cells. To first order it is the elastic compliance times Σ E·γ/V, where E is a mode's energy with its zero-point part, γ its Grüneisen tensor and V the volume. At 300 K that gives 0.58%, 1.19% and −0.23% along a, b and c. The cell then has a = 6.499, b = 10.136 and c = 10.395 Å, with α = 70.6°, β = 90.4° and γ = 84.9°, which is 1.3% larger in volume. The fractional coordinates are left as DFT's.

#### Thermal motion

An atom of mass m has U = Σ E·e·e*/(m·ω²), averaged over the mesh's wave vectors and summed over the branches, where E is a mode's energy with its zero-point part and e the atom's part of its eigenvector. These come from the learned potential's harmonic phonons, on a mesh of 10×6×6. A finite mesh misses a little of the longest waves' motion. At 300 K the distinct sites have the following, in Å², with B = 8π²U for the mean.

| Element and Wyckoff letter | x | y | z | Least U | Middle | Greatest | Mean U | B |
| --- | --- | --- | --- | --- | --- | --- | --- | --- |
| O a | 0.7986 | 0.5979 | 0.3129 | 0.0082 | 0.0093 | 0.0148 | 0.0108 | 0.85 |
| O a | 0.4146 | 0.5414 | 0.8231 | 0.0075 | 0.0088 | 0.0103 | 0.0088 | 0.70 |
| O a | 0.3596 | 0.5402 | 0.4995 | 0.0081 | 0.0113 | 0.0371 | 0.0188 | 1.49 |
| O a | 0.1915 | 0.3742 | 0.7280 | 0.0070 | 0.0082 | 0.0117 | 0.0090 | 0.71 |
| F a | 0.8552 | 0.5024 | 0.1106 | 0.0073 | 0.0148 | 0.0174 | 0.0131 | 1.04 |
| F a | 0.8692 | 0.4867 | 0.8653 | 0.0075 | 0.0118 | 0.0166 | 0.0120 | 0.95 |
| F a | 0.6011 | 0.3316 | 0.3534 | 0.0079 | 0.0145 | 0.0248 | 0.0157 | 1.24 |
| F a | 0.1994 | 0.3747 | 0.0411 | 0.0067 | 0.0112 | 0.0187 | 0.0122 | 0.96 |
| F a | 0.4008 | 0.1241 | 0.2770 | 0.0079 | 0.0115 | 0.0149 | 0.0114 | 0.90 |
| F a | 0.4062 | 0.1181 | 0.9711 | 0.0072 | 0.0110 | 0.0129 | 0.0104 | 0.82 |
| F a | 0.7478 | 0.0212 | 0.1626 | 0.0065 | 0.0096 | 0.0137 | 0.0100 | 0.79 |
| F a | 0.9316 | 0.2241 | 0.2408 | 0.0079 | 0.0112 | 0.0146 | 0.0112 | 0.89 |
| F a | 0.8486 | 0.8049 | 0.7305 | 0.0107 | 0.0141 | 0.0267 | 0.0172 | 1.36 |
| F a | 0.4401 | 0.5484 | 0.1207 | 0.0101 | 0.0132 | 0.0191 | 0.0141 | 1.12 |
| F a | 0.5971 | 0.3136 | 0.0523 | 0.0070 | 0.0105 | 0.0136 | 0.0103 | 0.82 |
| F a | 0.1544 | 0.9624 | 0.8860 | 0.0071 | 0.0135 | 0.0220 | 0.0142 | 1.12 |
| F a | 0.4783 | 0.8476 | 0.0885 | 0.0079 | 0.0110 | 0.0146 | 0.0111 | 0.88 |
| F a | 0.4735 | 0.7697 | 0.6035 | 0.0082 | 0.0155 | 0.0254 | 0.0164 | 1.29 |
| F a | 0.9452 | 0.2080 | 0.9441 | 0.0076 | 0.0108 | 0.0154 | 0.0112 | 0.89 |
| F a | 0.5299 | 0.7516 | 0.9024 | 0.0078 | 0.0108 | 0.0608 | 0.0264 | 2.09 |
| F a | 0.1843 | 0.3962 | 0.3120 | 0.0080 | 0.0145 | 0.0220 | 0.0148 | 1.17 |
| F a | 0.7668 | 0.5628 | 0.6144 | 0.0099 | 0.0126 | 0.0217 | 0.0147 | 1.16 |
| F a | 0.7381 | 0.9984 | 0.8818 | 0.0074 | 0.0104 | 0.0166 | 0.0115 | 0.91 |
| F a | 0.7216 | 0.0162 | 0.4602 | 0.0083 | 0.0106 | 0.0194 | 0.0128 | 1.01 |
| F a | 0.5025 | 0.0033 | 0.6836 | 0.0112 | 0.0157 | 0.0197 | 0.0155 | 1.23 |
| F a | 0.6246 | 0.2952 | 0.7451 | 0.0081 | 0.0156 | 0.0186 | 0.0141 | 1.11 |
| F a | 0.9117 | 0.7988 | 0.0880 | 0.0078 | 0.0133 | 0.0161 | 0.0124 | 0.98 |
| F a | 0.9426 | 0.8108 | 0.3850 | 0.0094 | 0.0139 | 0.0397 | 0.0210 | 1.66 |
| F a | 0.9591 | 0.3386 | 0.5324 | 0.0099 | 0.0189 | 0.0301 | 0.0196 | 1.55 |
| F a | 0.4834 | 0.8454 | 0.3472 | 0.0085 | 0.0128 | 0.0181 | 0.0131 | 1.04 |
| F a | 0.1362 | 0.0027 | 0.4692 | 0.0077 | 0.0135 | 0.0228 | 0.0147 | 1.16 |
| F a | 0.1400 | 0.9870 | 0.1730 | 0.0065 | 0.0104 | 0.0160 | 0.0110 | 0.87 |
| Mg a | 0.9379 | 0.0176 | 0.3185 | 0.0077 | 0.0078 | 0.0092 | 0.0082 | 0.65 |
| Mg a | 0.8951 | 0.3392 | 0.0467 | 0.0069 | 0.0079 | 0.0082 | 0.0077 | 0.61 |
| Mg a | 0.4485 | 0.9995 | 0.1681 | 0.0066 | 0.0082 | 0.0091 | 0.0080 | 0.63 |
| Mg a | 0.4501 | 0.9589 | 0.8860 | 0.0069 | 0.0093 | 0.0114 | 0.0092 | 0.73 |
| Mg a | 0.9491 | 0.0035 | 0.0145 | 0.0070 | 0.0077 | 0.0078 | 0.0075 | 0.59 |
| Zn a | 0.4116 | 0.3309 | 0.2063 | 0.0076 | 0.0082 | 0.0097 | 0.0085 | 0.67 |
| Zn a | 0.4066 | 0.3287 | 0.8823 | 0.0066 | 0.0083 | 0.0117 | 0.0089 | 0.70 |
| Zn a | 0.6620 | 0.6495 | 0.7644 | 0.0081 | 0.0087 | 0.0104 | 0.0090 | 0.71 |
| Zn a | 0.6733 | 0.6715 | 0.1241 | 0.0066 | 0.0097 | 0.0201 | 0.0121 | 0.96 |
| Zn a | 0.4325 | 0.9685 | 0.4782 | 0.0073 | 0.0086 | 0.0176 | 0.0112 | 0.88 |
| Zn a | 0.8985 | 0.3563 | 0.7345 | 0.0064 | 0.0117 | 0.0160 | 0.0114 | 0.90 |
| Zn a | 0.8779 | 0.3905 | 0.3313 | 0.0070 | 0.0092 | 0.0126 | 0.0096 | 0.76 |
| Zn a | 0.6055 | 0.6390 | 0.4387 | 0.0082 | 0.0119 | 0.0170 | 0.0123 | 0.97 |
| Sn a | 0.8435 | 0.0252 | 0.6658 | 0.0078 | 0.0119 | 0.0146 | 0.0114 | 0.90 |
| Sn a | 0.2278 | 0.6304 | 0.9464 | 0.0080 | 0.0108 | 0.0191 | 0.0126 | 1.00 |
| Sn a | 0.3262 | 0.3189 | 0.5591 | 0.0092 | 0.0102 | 0.0230 | 0.0141 | 1.12 |
| Sn a | 0.0946 | 0.6824 | 0.2833 | 0.0098 | 0.0113 | 0.0169 | 0.0126 | 1.00 |
| Sn a | 0.1969 | 0.6097 | 0.6457 | 0.0081 | 0.0105 | 0.0123 | 0.0103 | 0.81 |

| T (K) | Mean U of O | Mean U of F | Mean U of Mg | Mean U of Zn | Mean U of Sn |
| --- | --- | --- | --- | --- | --- |
| 0 | 0.0033 | 0.0042 | 0.0026 | 0.0020 | 0.0017 |
| 100 | 0.0054 | 0.0061 | 0.0038 | 0.0039 | 0.0044 |
| 200 | 0.0085 | 0.0099 | 0.0058 | 0.0071 | 0.0082 |
| 300 | 0.0118 | 0.0140 | 0.0081 | 0.0104 | 0.0122 |
| 400 | 0.0154 | 0.0183 | 0.0105 | 0.0137 | 0.0163 |
| 600 | 0.0225 | 0.0270 | 0.0154 | 0.0205 | 0.0243 |
| 900 | 0.0335 | 0.0402 | 0.0229 | 0.0306 | 0.0364 |

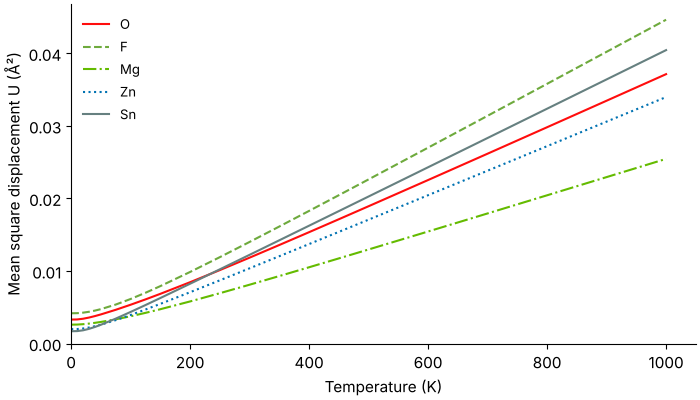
The harmonic mean square displacement along one direction in F2, averaged over directions and over each element's atoms. What remains at 0 K is zero-point motion.

#### The strongest X-ray line, worked through

For 0 3 0, d = 3.1715 Å, so 2θ = 28.11° and sin θ/λ = 0.1577 per Å. Each element's sum is over its atoms in the calculated cell of 50, and holds their phases and thermal factors.

| Element | f (electrons) | Sum, real part | Imaginary part |
| --- | --- | --- | --- |
| O | 6.34 | −0.436 | −1.623 |
| F | 7.43 | 0.812 | 1.876 |
| Mg | 9.36 | 4.577 | −0.201 |
| Zn | 25.83 | 6.892 | −0.114 |
| Sn | 42.84 | 3.968 | −1.000 |

Adding f times each sum gives |F| = 396.6 electrons. The line's strength is |F|² times the number of equivalent reflections, 2, times the Lorentz and polarisation factor (1 + cos²2θ)/(sin²θ·cos θ) = 31.1. Neutrons have the same form without the factor 1 + cos²2θ.

#### Lines

From 2θ = 3.1° to 70°, 427 distinct reflections reach 1% of the strongest for X-rays or for neutrons. These are the 150 strongest. Reflections that overlap are listed apart.

| h k l | d (Å) | 2θ (°) | Equivalents | X-ray F (electrons) | X-ray strength (strongest = 100) | Neutron F (fm) | Neutron strength (strongest = 100) |
| --- | --- | --- | --- | --- | --- | --- | --- |
| 0 0 1 | 9.7956 | 9.02 | 2 | 36.6 | 8.8 | 20.3 | 40.1 |
| 0 1 0 | 9.5146 | 9.29 | 2 | 109.2 | 73.7 | 5.5 | 2.8 |
| 0 1 1 | 8.3655 | 10.57 | 2 | 6.3 | 0.2 | 18.5 | 24.4 |
| 1 0 0 | 6.4690 | 13.68 | 2 | 33.9 | 3.2 | 21.0 | 18.8 |
| 1 1 0 | 5.6047 | 15.80 | 2 | 75.4 | 12.0 | 15.5 | 7.7 |
| 1 −1 0 | 5.1265 | 17.28 | 2 | 62.6 | 6.9 | 18.1 | 8.8 |
| 0 1 2 | 5.1047 | 17.36 | 2 | 20.2 | 0.7 | 14.1 | 5.3 |
| −1 1 1 | 4.9937 | 17.75 | 2 | 100.7 | 16.8 | 19.0 | 9.2 |
| 0 2 0 | 4.7573 | 18.64 | 2 | 27.8 | 1.2 | 36.9 | 31.5 |
| 1 1 −1 | 4.5528 | 19.48 | 2 | 67.9 | 6.3 | 7.0 | 1.0 |
| 1 −1 1 | 4.1944 | 21.16 | 2 | 101.4 | 11.9 | 20.7 | 7.8 |
| −1 1 2 | 3.9842 | 22.30 | 2 | 92.5 | 8.9 | 18.5 | 5.6 |
| 1 0 −2 | 3.9778 | 22.33 | 2 | 120.7 | 15.0 | 20.1 | 6.5 |
| 1 0 2 | 3.8358 | 23.17 | 2 | 111.9 | 12.0 | 14.6 | 3.3 |
| 0 2 −1 | 3.8079 | 23.34 | 2 | 77.6 | 5.7 | 3.0 | 0.1 |
| −1 2 1 | 3.8023 | 23.38 | 2 | 88.2 | 7.3 | 10.6 | 1.7 |
| 0 3 1 | 3.3652 | 26.46 | 2 | 104.8 | 7.9 | 18.4 | 4.0 |
| 0 2 3 | 3.2460 | 27.46 | 2 | 105.1 | 7.4 | 4.9 | 0.3 |
| 2 0 0 | 3.2345 | 27.55 | 2 | 101.5 | 6.8 | 52.2 | 29.6 |
| 0 3 0 | 3.1715 | 28.11 | 2 | 396.6 | 100.0 | 90.8 | 86.1 |
| 2 1 0 | 3.1557 | 28.26 | 2 | 289.8 | 52.8 | 53.9 | 30.1 |
| 2 0 −1 | 3.1065 | 28.71 | 2 | 89.3 | 4.8 | 30.7 | 9.4 |
| −1 1 3 | 3.0609 | 29.15 | 2 | 173.9 | 17.8 | 21.6 | 4.6 |
| 1 1 3 | 3.0476 | 29.28 | 2 | 141.8 | 11.7 | 15.2 | 2.2 |
| 2 0 1 | 3.0374 | 29.38 | 2 | 112.0 | 7.3 | 15.6 | 2.3 |
| 2 −1 0 | 2.9769 | 29.99 | 2 | 148.6 | 12.2 | 10.9 | 1.1 |
| 1 3 0 | 2.9619 | 30.15 | 2 | 119.2 | 7.8 | 17.6 | 2.8 |
| 2 1 −1 | 2.9408 | 30.37 | 2 | 102.3 | 5.6 | 6.3 | 0.4 |
| 1 0 3 | 2.8716 | 31.12 | 2 | 355.9 | 64.8 | 72.7 | 45.6 |
| −1 2 3 | 2.8695 | 31.14 | 2 | 352.4 | 63.4 | 77.6 | 52.0 |
| 0 1 −3 | 2.8130 | 31.79 | 2 | 81.1 | 3.2 | 29.3 | 7.1 |
| 2 2 0 | 2.8023 | 31.91 | 2 | 284.6 | 39.3 | 63.6 | 33.4 |
| 0 3 3 | 2.7885 | 32.07 | 2 | 24.0 | 0.3 | 29.9 | 7.3 |
| −1 3 2 | 2.7857 | 32.11 | 2 | 107.8 | 5.6 | 5.7 | 0.3 |
| 1 1 −3 | 2.6390 | 33.94 | 2 | 259.9 | 28.7 | 17.6 | 2.3 |
| 1 3 3 | 2.6104 | 34.33 | 2 | 267.3 | 29.6 | 23.4 | 3.9 |
| 2 −2 0 | 2.5633 | 34.98 | 2 | 169.6 | 11.4 | 16.8 | 2.0 |
| 1 −1 3 | 2.5241 | 35.54 | 2 | 123.3 | 5.8 | 32.4 | 7.1 |
| 0 4 1 | 2.5122 | 35.71 | 2 | 88.7 | 3.0 | 33.7 | 7.6 |
| 0 4 2 | 2.4922 | 36.01 | 2 | 100.0 | 3.7 | 28.1 | 5.2 |
| 1 −3 1 | 2.4560 | 36.56 | 2 | 99.9 | 3.6 | 34.6 | 7.7 |
| 1 2 4 | 2.3840 | 37.70 | 2 | 61.6 | 1.3 | 29.7 | 5.3 |
| 2 3 0 | 2.3813 | 37.75 | 2 | 68.7 | 1.6 | 63.0 | 24.0 |
| 0 4 0 | 2.3787 | 37.79 | 2 | 121.7 | 5.0 | 61.9 | 23.1 |
| −2 1 3 | 2.3705 | 37.92 | 2 | 155.8 | 8.1 | 105.0 | 66.0 |
| −1 2 4 | 2.3646 | 38.02 | 2 | 104.9 | 3.6 | 33.5 | 6.7 |
| 2 1 3 | 2.3582 | 38.13 | 2 | 185.0 | 11.2 | 108.3 | 69.6 |
| 0 2 −3 | 2.3502 | 38.27 | 2 | 34.9 | 0.4 | 64.8 | 24.8 |
| 0 4 3 | 2.3288 | 38.63 | 2 | 78.2 | 2.0 | 89.7 | 46.7 |
| 2 2 3 | 2.3236 | 38.72 | 2 | 46.4 | 0.7 | 34.1 | 6.7 |
| 1 4 0 | 2.3051 | 39.05 | 2 | 119.3 | 4.4 | 60.2 | 20.6 |
| −1 4 1 | 2.2728 | 39.62 | 2 | 132.6 | 5.3 | 52.6 | 15.3 |
| 1 2 −3 | 2.2637 | 39.79 | 2 | 140.8 | 5.9 | 4.2 | 0.1 |
| 1 0 4 | 2.2622 | 39.82 | 2 | 73.4 | 1.6 | 41.8 | 9.6 |
| −2 2 3 | 2.2601 | 39.85 | 2 | 106.0 | 3.3 | 44.7 | 11.0 |
| 1 4 3 | 2.2392 | 40.24 | 2 | 144.6 | 6.1 | 9.0 | 0.4 |
| 0 1 −4 | 2.2006 | 40.98 | 2 | 123.0 | 4.2 | 97.6 | 49.7 |
| −1 3 4 | 2.1902 | 41.18 | 2 | 137.8 | 5.3 | 62.0 | 19.8 |
| 2 −3 0 | 2.1635 | 41.72 | 2 | 110.2 | 3.3 | 59.5 | 17.9 |
| 3 0 0 | 2.1563 | 41.86 | 2 | 83.8 | 1.9 | 52.0 | 13.6 |
| 3 1 0 | 2.1477 | 42.04 | 2 | 134.4 | 4.8 | 67.2 | 22.5 |
| 1 4 −1 | 2.1028 | 42.98 | 2 | 100.1 | 2.5 | 70.3 | 23.7 |
| 0 4 4 | 2.0914 | 43.22 | 2 | 81.6 | 1.7 | 75.8 | 27.3 |
| 0 2 5 | 2.0719 | 43.65 | 2 | 125.3 | 3.8 | 56.2 | 14.7 |
| 2 −1 3 | 2.0614 | 43.89 | 2 | 69.0 | 1.1 | 44.1 | 9.0 |
| 3 −1 0 | 2.0609 | 43.90 | 2 | 66.2 | 1.1 | 35.4 | 5.8 |
| −2 3 3 | 2.0599 | 43.92 | 2 | 36.7 | 0.3 | 37.4 | 6.4 |
| 3 2 0 | 2.0387 | 44.40 | 2 | 112.9 | 3.0 | 112.2 | 57.0 |
| −2 1 4 | 2.0356 | 44.47 | 2 | 107.2 | 2.7 | 66.3 | 19.8 |
| 2 2 4 | 2.0154 | 44.94 | 2 | 76.0 | 1.3 | 63.7 | 18.0 |
| 2 4 0 | 2.0102 | 45.06 | 2 | 243.7 | 13.4 | 75.5 | 25.2 |
| 2 −3 1 | 2.0081 | 45.11 | 2 | 150.3 | 5.1 | 45.3 | 9.1 |
| 0 5 1 | 1.9973 | 45.37 | 2 | 66.3 | 1.0 | 38.8 | 6.6 |
| 1 5 1 | 1.9603 | 46.28 | 2 | 20.3 | 0.1 | 35.0 | 5.2 |
| 0 0 5 | 1.9591 | 46.31 | 2 | 113.4 | 2.7 | 59.9 | 15.1 |
| 3 2 2 | 1.9584 | 46.32 | 2 | 132.3 | 3.7 | 35.5 | 5.3 |
| 0 2 −4 | 1.9304 | 47.04 | 2 | 154.0 | 4.9 | 65.0 | 17.3 |
| 0 4 −2 | 1.9040 | 47.73 | 2 | 109.3 | 2.4 | 43.3 | 7.5 |
| 0 5 0 | 1.9029 | 47.76 | 2 | 85.8 | 1.5 | 72.4 | 20.9 |
| −1 5 2 | 1.8794 | 48.39 | 2 | 63.4 | 0.8 | 41.5 | 6.7 |
| 2 4 −1 | 1.8758 | 48.49 | 2 | 137.1 | 3.6 | 38.1 | 5.7 |
| 1 5 0 | 1.8748 | 48.52 | 2 | 147.4 | 4.2 | 84.4 | 27.7 |
| 0 4 5 | 1.8452 | 49.35 | 2 | 126.9 | 3.0 | 37.6 | 5.4 |
| 1 −3 3 | 1.8424 | 49.43 | 2 | 270.2 | 13.4 | 111.0 | 46.4 |
| −3 1 3 | 1.8350 | 49.64 | 2 | 143.2 | 3.7 | 50.0 | 9.4 |
| 3 0 −3 | 1.8315 | 49.74 | 2 | 243.9 | 10.8 | 90.4 | 30.5 |
| −1 5 3 | 1.8315 | 49.74 | 2 | 266.1 | 12.8 | 117.7 | 51.6 |
| 3 1 3 | 1.8264 | 49.89 | 2 | 166.6 | 5.0 | 67.4 | 16.8 |
| 3 2 3 | 1.8195 | 50.09 | 2 | 232.9 | 9.7 | 77.1 | 21.9 |
| 1 −2 4 | 1.8160 | 50.20 | 2 | 44.7 | 0.4 | 51.1 | 9.6 |
| −3 2 3 | 1.7736 | 51.48 | 2 | 83.4 | 1.2 | 62.2 | 13.6 |
| 3 0 3 | 1.7689 | 51.63 | 2 | 109.7 | 2.0 | 60.2 | 12.7 |
| 0 2 6 | 1.7323 | 52.80 | 2 | 372.1 | 21.8 | 172.0 | 100.0 |
| −2 4 4 | 1.7161 | 53.34 | 2 | 100.0 | 1.5 | 41.1 | 5.6 |
| 2 5 0 | 1.7133 | 53.44 | 2 | 197.2 | 6.0 | 53.4 | 9.4 |
| 0 3 −4 | 1.6848 | 54.41 | 2 | 99.2 | 1.5 | 44.6 | 6.4 |
| −2 3 5 | 1.6793 | 54.61 | 2 | 79.1 | 0.9 | 40.7 | 5.3 |
| −3 1 4 | 1.6686 | 54.99 | 2 | 141.5 | 2.9 | 49.5 | 7.8 |
| 1 6 2 | 1.6647 | 55.13 | 2 | 97.6 | 1.4 | 43.0 | 5.8 |
| −3 3 3 | 1.6646 | 55.13 | 2 | 135.2 | 2.6 | 58.0 | 10.6 |
| 0 6 3 | 1.6615 | 55.24 | 2 | 111.3 | 1.8 | 59.4 | 11.1 |
| 1 4 −3 | 1.6562 | 55.43 | 2 | 242.5 | 8.3 | 74.9 | 17.5 |
| 3 1 4 | 1.6459 | 55.81 | 2 | 155.6 | 3.4 | 66.6 | 13.7 |
| 1 6 3 | 1.6416 | 55.97 | 2 | 228.2 | 7.2 | 67.8 | 14.1 |
| 3 4 3 | 1.6376 | 56.12 | 2 | 153.1 | 3.2 | 59.0 | 10.7 |
| −3 2 4 | 1.6376 | 56.12 | 2 | 168.5 | 3.9 | 70.9 | 15.4 |
| 2 −3 3 | 1.6239 | 56.63 | 2 | 186.8 | 4.7 | 80.3 | 19.5 |
| 4 1 0 | 1.6202 | 56.78 | 2 | 53.1 | 0.4 | 71.0 | 15.2 |
| −2 5 3 | 1.6184 | 56.84 | 2 | 200.0 | 5.3 | 91.0 | 24.9 |
| 4 0 0 | 1.6173 | 56.89 | 2 | 184.0 | 4.5 | 100.7 | 30.4 |
| 4 1 1 | 1.6034 | 57.42 | 2 | 105.4 | 1.4 | 43.4 | 5.6 |
| 3 4 −1 | 1.6011 | 57.51 | 2 | 99.4 | 1.3 | 51.1 | 7.7 |
| 1 −3 4 | 1.6007 | 57.53 | 2 | 117.0 | 1.8 | 77.6 | 17.7 |
| 3 0 4 | 1.5889 | 58.00 | 2 | 82.3 | 0.9 | 58.7 | 10.0 |
| 0 6 0 | 1.5858 | 58.12 | 2 | 215.6 | 5.9 | 96.8 | 27.2 |
| 3 1 −4 | 1.5852 | 58.15 | 2 | 130.1 | 2.1 | 67.3 | 13.1 |
| −1 6 3 | 1.5787 | 58.41 | 2 | 147.1 | 2.7 | 64.9 | 12.1 |
| 4 1 2 | 1.5471 | 59.72 | 2 | 213.5 | 5.4 | 72.6 | 14.7 |
| 3 4 4 | 1.5417 | 59.95 | 2 | 115.1 | 1.6 | 63.7 | 11.2 |
| 3 −2 3 | 1.5331 | 60.33 | 2 | 104.2 | 1.3 | 53.8 | 7.9 |
| −3 4 3 | 1.5321 | 60.37 | 2 | 142.2 | 2.4 | 61.9 | 10.5 |
| 0 1 −6 | 1.5262 | 60.62 | 2 | 238.4 | 6.6 | 68.3 | 12.7 |
| −1 6 4 | 1.5252 | 60.67 | 2 | 151.1 | 2.6 | 65.4 | 11.6 |
| 3 3 −3 | 1.5176 | 61.00 | 2 | 233.7 | 6.2 | 104.7 | 29.6 |
| 0 5 6 | 1.5145 | 61.14 | 2 | 232.1 | 6.1 | 69.5 | 13.0 |
| 2 3 6 | 1.5134 | 61.19 | 2 | 200.3 | 4.5 | 55.9 | 8.4 |
| 1 −6 0 | 1.5072 | 61.47 | 2 | 159.5 | 2.8 | 51.0 | 6.9 |
| 3 5 3 | 1.5051 | 61.57 | 2 | 240.7 | 6.5 | 97.9 | 25.5 |
| 0 2 7 | 1.4836 | 62.56 | 2 | 52.4 | 0.3 | 74.5 | 14.4 |
| 3 3 5 | 1.4788 | 62.78 | 2 | 132.3 | 1.9 | 50.1 | 6.5 |
| 3 0 −5 | 1.4781 | 62.82 | 2 | 127.9 | 1.7 | 54.9 | 7.8 |
| 0 3 7 | 1.4755 | 62.94 | 2 | 114.9 | 1.4 | 101.8 | 26.7 |
| 0 5 −3 | 1.4470 | 64.33 | 2 | 121.5 | 1.5 | 50.5 | 6.4 |
| 2 −4 3 | 1.4370 | 64.83 | 2 | 107.7 | 1.2 | 74.9 | 13.8 |
| −2 6 3 | 1.4315 | 65.11 | 2 | 65.3 | 0.4 | 56.7 | 7.9 |
| −2 6 1 | 1.4206 | 65.67 | 2 | 125.1 | 1.5 | 54.2 | 7.1 |
| 1 1 7 | 1.4134 | 66.05 | 2 | 130.8 | 1.6 | 47.5 | 5.4 |
| −4 3 1 | 1.4098 | 66.24 | 2 | 64.8 | 0.4 | 52.2 | 6.5 |
| −3 5 1 | 1.4019 | 66.66 | 2 | 94.0 | 0.8 | 46.9 | 5.2 |
| 0 0 7 | 1.3994 | 66.80 | 2 | 51.8 | 0.3 | 55.1 | 7.2 |
| −3 5 3 | 1.3959 | 66.99 | 2 | 104.0 | 1.0 | 61.1 | 8.8 |
| 0 6 6 | 1.3942 | 67.08 | 2 | 104.1 | 1.0 | 70.2 | 11.6 |
| 3 −2 4 | 1.3916 | 67.22 | 2 | 165.9 | 2.5 | 76.2 | 13.6 |
| 3 4 −3 | 1.3818 | 67.76 | 2 | 74.3 | 0.5 | 99.2 | 22.8 |
| −4 1 4 | 1.3804 | 67.84 | 2 | 151.0 | 2.1 | 53.0 | 6.5 |
| 3 3 −4 | 1.3800 | 67.86 | 2 | 150.8 | 2.1 | 123.1 | 35.1 |
| 3 6 3 | 1.3709 | 68.37 | 2 | 92.5 | 0.8 | 132.8 | 40.4 |
| −4 3 3 | 1.3685 | 68.51 | 2 | 163.1 | 2.4 | 95.6 | 20.9 |
| 4 −1 3 | 1.3666 | 68.62 | 2 | 125.5 | 1.4 | 77.8 | 13.8 |
| 3 −5 0 | 1.3636 | 68.79 | 2 | 187.4 | 3.1 | 80.9 | 14.9 |

### Limits

As a test, six supercells were drawn from the harmonic phonons' own distribution of displacements, with zero-point motion. This is the rms force that the harmonic constants miss in them, as a share of the whole, at the first of 100, 300 and 600 K where it passes 40%. The test's supercell is smaller than the phonons', and has harmonic constants of its own. A large share need not shift an element's mean frequency much.

| T (K) | All atoms of F2 | O | F | Mg | Zn | Sn |
| --- | --- | --- | --- | --- | --- | --- |
| 600 | 68% | 33% | 69% | 41% | 76% | 74% |

Texture, absorption, anomalous scattering and diffuse scattering are left out. Each ordering is periodic, so lines that come only from its order would be weaker, broader or absent in a disordered sample. In F2 68% of the rms force at 600 K isn't harmonic, so its values at that temperature and above are rough. No separate long-range electric term is added to the phonons, so the splitting of longitudinal from transverse optical modes is missing at Γ and rough near it.

The expansion behind the warm cell proved to hang on the size of the strains used to find it, so that cell and its lines' angles are rough.

## Local structure and the atoms' vibrations of polymorph F2

The phonons here are calculated in the learned interatomic potential that was used for the structure search.

Total scattering and X-ray absorption fine structure see distances between atoms, blurred by vibration. Neighbours tend to move together, so the blur is less than their separate motions would give. For two atoms joined by the unit vector d, the mean square relative displacement is σ² = d·U₁·d + d·U₂·d − 2⟨(d·u₁)(d·u₂)⟩, where U is an atom's own mean square displacement and the last term is summed over all the phonons with their phases.

Polymorph F2's values are those of ordering F2-1 (P1, 50 atoms) alone. It stands for 100% of the weight at 300 K, which is its own and that of any other orderings that weren't calculated and are assigned to it. It is periodic, so disorder among the sites isn't included.

### Polymorph F2

The phonons are the learned potential's, from a supercell of 3400 atoms and a mesh of 10×6×6 wave vectors. Distances are those of its static structure, with no thermal expansion.

#### Near contacts

Each row is a set of contacts that symmetry makes equal, in the first shell of its two elements. Two elements are listed if their shortest distance is within 1.25 times the larger of their nearest-neighbour distances. A shell ends at the widest gap in their distances that begins within 1.35 times the shortest. σ² is in Å². The last column is the share of the two atoms' separate motion at 300 K that their moving together removes.

| Pair | Length (Å) | In the primitive cell | σ² at 20 K | σ² at 100 K | σ² at 200 K | σ² at 300 K | σ² at 450 K | σ² at 600 K | Correlation |
| --- | --- | --- | --- | --- | --- | --- | --- | --- | --- |
| Zn–O | 1.928 | 1 | 0.0026 | 0.0027 | 0.0030 | 0.0036 | 0.0046 | 0.0058 | 73% |
| Zn–O | 1.931 | 1 | 0.0026 | 0.0027 | 0.0030 | 0.0036 | 0.0046 | 0.0058 | 81% |
| Zn–O | 1.947 | 1 | 0.0028 | 0.0030 | 0.0036 | 0.0044 | 0.0058 | 0.0074 | 84% |
| Zn–O | 1.999 | 1 | 0.0033 | 0.0036 | 0.0044 | 0.0056 | 0.0076 | 0.0098 | 82% |
| Zn–O | 1.999 | 1 | 0.0031 | 0.0033 | 0.0039 | 0.0048 | 0.0065 | 0.0083 | 70% |
| Zn–O | 2.034 | 1 | 0.0033 | 0.0035 | 0.0043 | 0.0054 | 0.0073 | 0.0093 | 64% |
| Zn–O | 2.050 | 1 | 0.0035 | 0.0037 | 0.0046 | 0.0059 | 0.0080 | 0.0103 | 68% |
| Zn–O | 2.059 | 1 | 0.0036 | 0.0039 | 0.0049 | 0.0063 | 0.0087 | 0.0112 | 60% |
| Sn–O | 2.089 | 1 | 0.0026 | 0.0027 | 0.0031 | 0.0037 | 0.0048 | 0.0061 | 79% |
| Sn–O | 2.094 | 1 | 0.0027 | 0.0028 | 0.0032 | 0.0039 | 0.0051 | 0.0065 | 83% |
| Sn–O | 2.102 | 1 | 0.0027 | 0.0030 | 0.0037 | 0.0046 | 0.0061 | 0.0078 | 79% |
| Sn–O | 2.119 | 1 | 0.0027 | 0.0029 | 0.0034 | 0.0042 | 0.0056 | 0.0072 | 82% |
| Sn–O | 2.143 | 1 | 0.0029 | 0.0031 | 0.0038 | 0.0048 | 0.0064 | 0.0082 | 75% |
| Sn–O | 2.188 | 1 | 0.0032 | 0.0035 | 0.0043 | 0.0054 | 0.0074 | 0.0095 | 70% |
| Sn–O | 2.215 | 1 | 0.0037 | 0.0040 | 0.0052 | 0.0068 | 0.0095 | 0.0123 | 69% |
| Sn–O | 2.819 | 1 | 0.0086 | 0.0172 | 0.0308 | 0.0451 | 0.0669 | 0.0888 | −1% |
| Mg–F | 1.904 | 1 | 0.0032 | 0.0032 | 0.0035 | 0.0041 | 0.0052 | 0.0065 | 72% |
| Mg–F | 1.943 | 1 | 0.0035 | 0.0036 | 0.0040 | 0.0048 | 0.0063 | 0.0079 | 67% |
| Mg–F | 1.944 | 1 | 0.0036 | 0.0036 | 0.0041 | 0.0049 | 0.0064 | 0.0080 | 67% |
| Mg–F | 1.945 | 1 | 0.0036 | 0.0036 | 0.0041 | 0.0049 | 0.0064 | 0.0080 | 74% |
| Mg–F | 1.951 | 1 | 0.0036 | 0.0037 | 0.0043 | 0.0051 | 0.0068 | 0.0085 | 68% |
| Mg–F | 1.954 | 1 | 0.0036 | 0.0037 | 0.0042 | 0.0051 | 0.0067 | 0.0084 | 68% |
| Mg–F | 1.956 | 1 | 0.0037 | 0.0038 | 0.0044 | 0.0053 | 0.0070 | 0.0088 | 70% |
| Mg–F | 1.958 | 1 | 0.0036 | 0.0037 | 0.0043 | 0.0052 | 0.0068 | 0.0086 | 71% |
| Mg–F | 1.963 | 1 | 0.0038 | 0.0039 | 0.0045 | 0.0055 | 0.0073 | 0.0093 | 69% |
| Mg–F | 1.964 | 1 | 0.0037 | 0.0038 | 0.0044 | 0.0053 | 0.0070 | 0.0089 | 66% |
| Mg–F | 1.968 | 1 | 0.0037 | 0.0038 | 0.0043 | 0.0051 | 0.0067 | 0.0085 | 61% |
| Mg–F | 1.970 | 1 | 0.0038 | 0.0039 | 0.0045 | 0.0054 | 0.0072 | 0.0091 | 61% |
| Mg–F | 1.978 | 1 | 0.0040 | 0.0041 | 0.0048 | 0.0060 | 0.0080 | 0.0102 | 66% |
| Mg–F | 1.979 | 1 | 0.0041 | 0.0042 | 0.0049 | 0.0061 | 0.0081 | 0.0104 | 64% |
| Mg–F | 1.983 | 1 | 0.0039 | 0.0040 | 0.0047 | 0.0057 | 0.0076 | 0.0097 | 65% |
| Mg–F | 1.984 | 1 | 0.0041 | 0.0042 | 0.0049 | 0.0061 | 0.0082 | 0.0105 | 66% |
| Mg–F | 2.002 | 1 | 0.0041 | 0.0043 | 0.0051 | 0.0063 | 0.0085 | 0.0109 | 64% |
| Mg–F | 2.003 | 1 | 0.0042 | 0.0043 | 0.0051 | 0.0064 | 0.0086 | 0.0110 | 66% |
| Mg–F | 2.004 | 1 | 0.0041 | 0.0043 | 0.0050 | 0.0062 | 0.0084 | 0.0107 | 59% |
| Mg–F | 2.012 | 1 | 0.0041 | 0.0043 | 0.0050 | 0.0062 | 0.0084 | 0.0107 | 53% |
| Mg–F | 2.023 | 1 | 0.0043 | 0.0045 | 0.0054 | 0.0068 | 0.0092 | 0.0118 | 58% |
| Mg–F | 2.030 | 1 | 0.0049 | 0.0053 | 0.0068 | 0.0089 | 0.0123 | 0.0159 | 67% |
| Mg–F | 2.033 | 1 | 0.0049 | 0.0056 | 0.0075 | 0.0099 | 0.0138 | 0.0179 | 56% |
| Mg–F | 2.034 | 1 | 0.0045 | 0.0047 | 0.0057 | 0.0072 | 0.0098 | 0.0126 | 57% |
| Mg–F | 2.036 | 1 | 0.0045 | 0.0048 | 0.0059 | 0.0075 | 0.0103 | 0.0133 | 46% |
| Mg–F | 2.040 | 1 | 0.0046 | 0.0049 | 0.0060 | 0.0077 | 0.0106 | 0.0136 | 65% |
| Mg–F | 2.043 | 1 | 0.0048 | 0.0051 | 0.0063 | 0.0081 | 0.0111 | 0.0143 | 54% |
| Mg–F | 2.046 | 1 | 0.0046 | 0.0049 | 0.0060 | 0.0076 | 0.0104 | 0.0134 | 53% |
| Mg–F | 2.053 | 1 | 0.0048 | 0.0052 | 0.0065 | 0.0084 | 0.0116 | 0.0149 | 55% |
| Mg–F | 2.090 | 1 | 0.0052 | 0.0056 | 0.0072 | 0.0095 | 0.0132 | 0.0171 | 47% |
| Zn–F | 1.902 | 1 | 0.0025 | 0.0026 | 0.0029 | 0.0034 | 0.0045 | 0.0056 | 78% |
| Zn–F | 1.917 | 1 | 0.0028 | 0.0029 | 0.0033 | 0.0040 | 0.0054 | 0.0068 | 73% |
| Zn–F | 1.918 | 1 | 0.0026 | 0.0027 | 0.0030 | 0.0036 | 0.0047 | 0.0059 | 76% |
| Zn–F | 1.955 | 1 | 0.0029 | 0.0030 | 0.0036 | 0.0044 | 0.0059 | 0.0075 | 73% |
| Zn–F | 1.959 | 1 | 0.0030 | 0.0031 | 0.0036 | 0.0045 | 0.0060 | 0.0076 | 78% |
| Zn–F | 1.975 | 1 | 0.0030 | 0.0031 | 0.0038 | 0.0047 | 0.0064 | 0.0082 | 70% |
| Zn–F | 1.977 | 1 | 0.0031 | 0.0033 | 0.0040 | 0.0050 | 0.0068 | 0.0087 | 71% |
| Zn–F | 1.979 | 1 | 0.0030 | 0.0032 | 0.0039 | 0.0049 | 0.0067 | 0.0086 | 68% |
| Zn–F | 1.983 | 1 | 0.0031 | 0.0033 | 0.0039 | 0.0049 | 0.0067 | 0.0086 | 78% |
| Zn–F | 1.986 | 1 | 0.0030 | 0.0032 | 0.0039 | 0.0049 | 0.0066 | 0.0085 | 68% |
| Zn–F | 1.988 | 1 | 0.0032 | 0.0034 | 0.0042 | 0.0053 | 0.0073 | 0.0094 | 73% |
| Zn–F | 1.989 | 1 | 0.0031 | 0.0033 | 0.0042 | 0.0054 | 0.0073 | 0.0095 | 65% |
| Zn–F | 2.004 | 1 | 0.0034 | 0.0036 | 0.0046 | 0.0059 | 0.0082 | 0.0106 | 67% |
| Zn–F | 2.010 | 1 | 0.0033 | 0.0035 | 0.0043 | 0.0055 | 0.0075 | 0.0097 | 67% |
| Zn–F | 2.014 | 1 | 0.0032 | 0.0035 | 0.0043 | 0.0054 | 0.0075 | 0.0096 | 61% |
| Zn–F | 2.038 | 1 | 0.0037 | 0.0040 | 0.0052 | 0.0068 | 0.0095 | 0.0123 | 66% |
| Zn–F | 2.039 | 1 | 0.0035 | 0.0038 | 0.0050 | 0.0065 | 0.0090 | 0.0117 | 65% |
| Zn–F | 2.040 | 1 | 0.0037 | 0.0040 | 0.0052 | 0.0068 | 0.0095 | 0.0123 | 61% |
| Zn–F | 2.043 | 1 | 0.0040 | 0.0044 | 0.0059 | 0.0078 | 0.0110 | 0.0143 | 66% |
| Zn–F | 2.056 | 1 | 0.0038 | 0.0042 | 0.0056 | 0.0074 | 0.0104 | 0.0135 | 65% |
| Zn–F | 2.064 | 1 | 0.0040 | 0.0046 | 0.0063 | 0.0085 | 0.0121 | 0.0157 | 55% |
| Zn–F | 2.072 | 1 | 0.0041 | 0.0047 | 0.0065 | 0.0087 | 0.0123 | 0.0161 | 71% |
| Zn–F | 2.077 | 1 | 0.0044 | 0.0050 | 0.0070 | 0.0095 | 0.0136 | 0.0178 | 59% |
| Zn–F | 2.094 | 1 | 0.0043 | 0.0048 | 0.0066 | 0.0089 | 0.0126 | 0.0165 | 58% |
| Zn–F | 2.113 | 1 | 0.0043 | 0.0049 | 0.0068 | 0.0092 | 0.0131 | 0.0172 | 48% |
| Zn–F | 2.116 | 1 | 0.0046 | 0.0056 | 0.0081 | 0.0111 | 0.0159 | 0.0209 | 41% |
| Zn–F | 2.119 | 1 | 0.0042 | 0.0050 | 0.0070 | 0.0095 | 0.0135 | 0.0176 | 52% |
| Zn–F | 2.120 | 1 | 0.0046 | 0.0054 | 0.0078 | 0.0107 | 0.0153 | 0.0201 | 57% |
| Zn–F | 2.138 | 1 | 0.0045 | 0.0053 | 0.0075 | 0.0102 | 0.0146 | 0.0191 | 51% |
| Zn–F | 2.149 | 1 | 0.0051 | 0.0063 | 0.0093 | 0.0130 | 0.0187 | 0.0246 | 51% |
| Zn–F | 2.155 | 1 | 0.0047 | 0.0059 | 0.0088 | 0.0122 | 0.0176 | 0.0231 | 37% |
| Zn–F | 2.186 | 1 | 0.0052 | 0.0065 | 0.0098 | 0.0136 | 0.0197 | 0.0260 | 33% |
| Zn–F | 2.211 | 1 | 0.0056 | 0.0074 | 0.0115 | 0.0163 | 0.0237 | 0.0312 | 36% |
| Zn–F | 2.218 | 1 | 0.0067 | 0.0110 | 0.0188 | 0.0271 | 0.0399 | 0.0529 | 5% |
| Zn–F | 2.227 | 1 | 0.0058 | 0.0082 | 0.0131 | 0.0186 | 0.0272 | 0.0360 | 16% |
| Zn–F | 2.247 | 1 | 0.0066 | 0.0090 | 0.0146 | 0.0208 | 0.0304 | 0.0402 | 26% |
| Zn–F | 2.478 | 1 | 0.0140 | 0.0355 | 0.0674 | 0.1000 | 0.1493 | 0.1988 | −44% |
| Zn–F | 2.504 | 1 | 0.0084 | 0.0152 | 0.0270 | 0.0395 | 0.0585 | 0.0776 | −16% |
| Zn–F | 2.521 | 1 | 0.0084 | 0.0136 | 0.0235 | 0.0342 | 0.0505 | 0.0670 | 0% |
| Sn–F | 2.067 | 1 | 0.0025 | 0.0026 | 0.0030 | 0.0036 | 0.0048 | 0.0061 | 84% |
| Sn–F | 2.077 | 1 | 0.0025 | 0.0027 | 0.0031 | 0.0038 | 0.0051 | 0.0065 | 88% |
| Sn–F | 2.147 | 1 | 0.0030 | 0.0032 | 0.0040 | 0.0051 | 0.0070 | 0.0090 | 79% |
| Sn–F | 2.169 | 1 | 0.0034 | 0.0038 | 0.0050 | 0.0066 | 0.0093 | 0.0121 | 71% |
| Sn–F | 2.221 | 1 | 0.0039 | 0.0049 | 0.0071 | 0.0097 | 0.0139 | 0.0182 | 59% |
| Sn–F | 2.278 | 1 | 0.0039 | 0.0045 | 0.0063 | 0.0086 | 0.0122 | 0.0159 | 61% |
| Sn–F | 2.285 | 1 | 0.0057 | 0.0100 | 0.0172 | 0.0248 | 0.0366 | 0.0485 | 20% |
| Sn–F | 2.322 | 1 | 0.0044 | 0.0054 | 0.0080 | 0.0111 | 0.0159 | 0.0209 | 51% |
| Sn–F | 2.414 | 1 | 0.0084 | 0.0169 | 0.0307 | 0.0451 | 0.0669 | 0.0889 | −8% |
| Sn–F | 2.493 | 1 | 0.0082 | 0.0156 | 0.0280 | 0.0410 | 0.0608 | 0.0808 | −13% |
| Sn–F | 2.506 | 1 | 0.0056 | 0.0075 | 0.0119 | 0.0168 | 0.0246 | 0.0325 | 37% |

Where a shell is narrow, a measurement sees its thermal σ² and the static variance of its lengths added together. By kind, and split at any gap of over 0.2 Å, these are:

| Pair | Contacts in the primitive cell | Mean length (Å) | Static variance (Å²) | Thermal σ² at 20 K (Å²) | At 300 K | Range of lengths (Å) | Range of σ² at 300 K |
| --- | --- | --- | --- | --- | --- | --- | --- |
| Zn–O | 8 | 1.993 | 0.0024 | 0.0031 | 0.0049 | 1.928 to 2.059 | 0.0036 to 0.0063 |
| Sn–O from 2.09 Å | 7 | 2.136 | 0.0021 | 0.0029 | 0.0048 | 2.089 to 2.215 | 0.0037 to 0.0068 |
| Sn–O from 2.82 Å | 1 | 2.819 | 0.0000 | 0.0086 | 0.0451 | 2.819 to 2.819 | 0.0451 to 0.0451 |
| Mg–F | 30 | 1.993 | 0.0018 | 0.0041 | 0.0064 | 1.904 to 2.090 | 0.0041 to 0.0099 |
| Zn–F from 1.90 Å | 36 | 2.058 | 0.0084 | 0.0040 | 0.0088 | 1.902 to 2.247 | 0.0034 to 0.0271 |
| Zn–F from 2.48 Å | 3 | 2.501 | 0.0003 | 0.0103 | 0.0579 | 2.478 to 2.521 | 0.0342 to 0.1000 |
| Sn–F | 11 | 2.271 | 0.0214 | 0.0047 | 0.0160 | 2.067 to 2.506 | 0.0036 to 0.0451 |

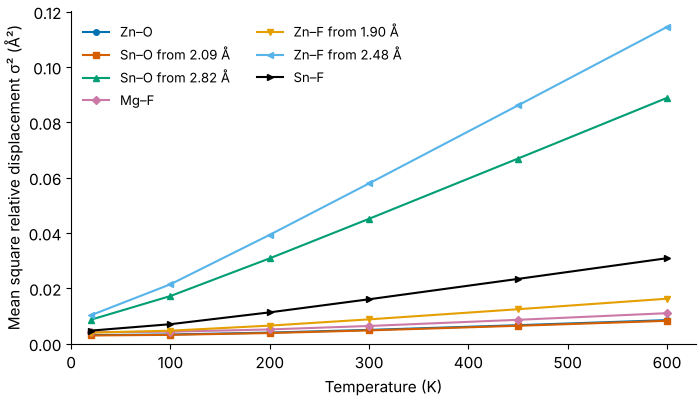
The mean σ² of each kind of near contact in F2. A stiff bond has a small value that rises slowly.

#### Pair distribution

Every pair within 13.5 Å adds a Gaussian of variance σ² at its distance. With ρᵢⱼ(r) the pairs of two elements per Å and per atom, each counted from both of its atoms, ρ the atoms per Å³ and w an element's weight, G(r) = Σ wᵢ·wⱼ·ρᵢⱼ(r)/(⟨w⟩²·r) − 4πr·ρ. Here ρ = 1/12.807. For X-rays w is taken as the atomic number, and for neutrons it is the natural element's scattering length in pymatgen's table. At 300 K, in 1/Å²:

| r (Å) | X-rays | neutrons |
| --- | --- | --- |
| 1.20 | −1.18 | −1.18 |
| 1.30 | −1.28 | −1.28 |
| 1.40 | −1.37 | −1.37 |
| 1.50 | −1.47 | −1.47 |
| 1.60 | −1.57 | −1.57 |
| 1.70 | −1.66 | −1.66 |
| 1.80 | −1.47 | −1.33 |
| 1.90 | 0.61 | 1.67 |
| 2.00 | 2.54 | 3.99 |
| 2.10 | 2.04 | 2.29 |
| 2.20 | 0.10 | −0.12 |
| 2.30 | −1.16 | −1.33 |
| 2.40 | −1.67 | −1.62 |
| 2.50 | −1.70 | −1.12 |
| 2.60 | −1.46 | 0.03 |
| 2.70 | −1.19 | 1.13 |
| 2.80 | −1.14 | 1.36 |
| 2.90 | −1.29 | 0.85 |
| 3.00 | −1.29 | 0.22 |
| 3.10 | −0.58 | −0.11 |
| 3.20 | 0.90 | −0.27 |
| 3.30 | 2.13 | −0.45 |
| 3.40 | 1.83 | −0.56 |
| 3.50 | 1.52 | −0.25 |
| 3.60 | 1.91 | 0.23 |
| 3.70 | 2.26 | 0.47 |
| 3.80 | 1.91 | 0.39 |
| 3.90 | 0.80 | 0.08 |
| 4.00 | 0.17 | −0.18 |
| 4.10 | 0.09 | −0.37 |
| 4.20 | −0.02 | −0.44 |
| 4.30 | −0.24 | −0.34 |
| 4.40 | −0.32 | −0.12 |
| 4.50 | −0.21 | 0.15 |
| 4.60 | −0.15 | 0.36 |
| 4.70 | −0.31 | 0.41 |
| 4.80 | −0.48 | 0.38 |
| 4.90 | −0.51 | 0.26 |
| 5.00 | −0.62 | −0.02 |
| 5.10 | −0.96 | −0.35 |
| 5.20 | −1.25 | −0.46 |
| 5.30 | −1.20 | −0.20 |
| 5.40 | −0.98 | 0.16 |
| 5.50 | −0.79 | 0.33 |
| 5.60 | −0.50 | 0.31 |
| 5.70 | −0.15 | 0.09 |
| 5.80 | −0.13 | −0.34 |
| 5.90 | −0.34 | −0.67 |
| 6.00 | −0.33 | −0.73 |
| 6.10 | 0.07 | −0.59 |
| 6.20 | 0.62 | −0.30 |
| 6.30 | 1.11 | 0.08 |
| 6.40 | 1.58 | 0.46 |
| 6.50 | 1.58 | 0.57 |
| 6.60 | 0.88 | 0.25 |
| 6.70 | 0.42 | −0.02 |
| 6.80 | 0.56 | −0.01 |
| 6.90 | 0.65 | 0.08 |
| 7.00 | 0.39 | 0.11 |
| 7.10 | −0.01 | 0.17 |
| 7.20 | −0.25 | 0.30 |
| 7.30 | −0.23 | 0.43 |
| 7.40 | −0.18 | 0.45 |
| 7.50 | −0.38 | 0.27 |
| 7.60 | −0.64 | 0.03 |
| 7.70 | −0.74 | −0.12 |
| 7.80 | −0.60 | −0.13 |
| 7.90 | −0.21 | −0.01 |
| 8.00 | 0.15 | 0.05 |

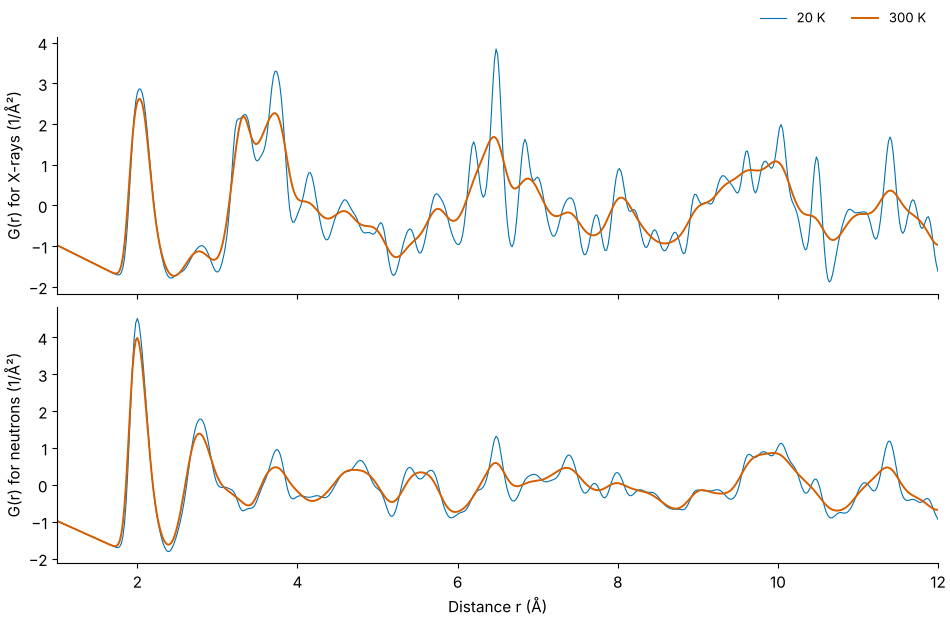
The reduced pair distribution function of F2 at 20 and 300 K, weighted for X-rays and for neutrons. The peaks' widths come from harmonic vibration alone, with no instrument's blur.

#### Kinetic energies and isotopes

An atom's kinetic energy K is half of its share of every mode's energy, and its mean force constant is its mass times its mean square angular frequency. K exceeds the classical 3kT/2 by an amount that, when hot, goes as the force constant over the mass, so among one element's sites the stiffest draws the heavy isotopes most. Modes too soft to count elsewhere are given their classical energy here. For a nominal isotope one unit heavier than the element's mean mass m, whether or not it has one, ln β = (K/kT − 3/2)/(m + 1), to first order in the mass. For the first site below at 300 K that is (54.894/25.852 − 1.5)/(16.00 + 1) = 36.67×10⁻³. Between two phases at equilibrium the difference of their 1000 ln β is the vibrational part of the fractionation, per thousand. In the heaviest elements the nucleus's size matters more.

| Element | Atoms | Nearest neighbour (Å) | K at 20 K (meV) | K at 300 K | K at 600 K | Force constant (N/m) | 1000 ln β at 300 K | At 600 K |
| --- | --- | --- | --- | --- | --- | --- | --- | --- |
| O | 1 | 1.931 | 43.736 | 54.894 | 86.213 | 225 | 36.67 | 9.85 |
| O | 1 | 1.999 | 41.820 | 53.586 | 85.463 | 205 | 33.70 | 9.00 |
| O | 1 | 1.947 | 37.664 | 51.870 | 84.577 | 183 | 29.79 | 7.99 |
| O | 1 | 1.928 | 41.282 | 53.360 | 85.362 | 203 | 33.18 | 8.88 |
| F | 1 | 1.954 | 26.807 | 46.041 | 81.377 | 117 | 14.05 | 3.69 |
| F | 1 | 1.983 | 27.307 | 45.957 | 81.307 | 115 | 13.89 | 3.63 |
| F | 1 | 1.918 | 26.552 | 46.101 | 81.413 | 118 | 14.16 | 3.73 |
| F | 1 | 2.036 | 24.956 | 44.661 | 80.601 | 93 | 11.38 | 2.94 |
| F | 1 | 1.945 | 28.439 | 46.547 | 81.626 | 125 | 15.03 | 3.94 |
| F | 1 | 2.003 | 27.748 | 45.959 | 81.293 | 114 | 13.89 | 3.61 |
| F | 1 | 1.968 | 28.553 | 46.376 | 81.520 | 121 | 14.70 | 3.83 |
| F | 1 | 1.951 | 27.248 | 45.895 | 81.271 | 114 | 13.77 | 3.59 |
| F | 1 | 1.988 | 24.912 | 45.176 | 80.900 | 102 | 12.37 | 3.23 |
| F | 1 | 2.038 | 26.818 | 45.553 | 81.072 | 107 | 13.10 | 3.40 |
| F | 1 | 1.970 | 27.642 | 45.950 | 81.292 | 114 | 13.87 | 3.61 |
| F | 1 | 1.904 | 25.176 | 45.347 | 81.007 | 106 | 12.71 | 3.34 |
| F | 1 | 1.958 | 29.766 | 47.176 | 81.964 | 135 | 16.24 | 4.26 |
| F | 1 | 1.977 | 25.350 | 45.330 | 80.984 | 105 | 12.67 | 3.32 |
| F | 1 | 1.944 | 27.270 | 45.973 | 81.321 | 115 | 13.92 | 3.64 |
| F | 1 | 2.033 | 24.769 | 44.908 | 80.740 | 97 | 11.86 | 3.08 |
| F | 1 | 1.979 | 24.708 | 45.000 | 80.806 | 99 | 12.04 | 3.14 |
| F | 1 | 1.983 | 26.284 | 45.436 | 81.021 | 106 | 12.88 | 3.35 |
| F | 1 | 1.943 | 28.766 | 46.754 | 81.743 | 128 | 15.43 | 4.05 |
| F | 1 | 1.955 | 26.332 | 45.428 | 81.016 | 106 | 12.86 | 3.35 |
| F | 1 | 2.030 | 24.270 | 44.327 | 80.417 | 87 | 10.73 | 2.77 |
| F | 1 | 1.917 | 24.708 | 44.883 | 80.739 | 97 | 11.81 | 3.08 |
| F | 1 | 2.004 | 26.562 | 45.469 | 81.033 | 106 | 12.94 | 3.36 |
| F | 1 | 1.956 | 26.174 | 45.797 | 81.234 | 113 | 13.58 | 3.56 |
| F | 1 | 2.043 | 20.441 | 42.994 | 79.730 | 66 | 8.16 | 2.10 |
| F | 1 | 2.002 | 26.835 | 45.650 | 81.132 | 109 | 13.29 | 3.46 |
| F | 1 | 1.902 | 25.856 | 45.692 | 81.190 | 111 | 13.37 | 3.51 |
| F | 1 | 2.012 | 27.174 | 45.713 | 81.163 | 110 | 13.41 | 3.49 |
| Mg | 1 | 1.951 | 30.763 | 47.471 | 82.107 | 178 | 13.29 | 3.48 |
| Mg | 1 | 1.954 | 32.844 | 48.535 | 82.683 | 201 | 14.91 | 3.92 |
| Mg | 1 | 1.945 | 32.886 | 48.628 | 82.741 | 204 | 15.06 | 3.96 |
| Mg | 1 | 1.904 | 31.517 | 47.997 | 82.409 | 191 | 14.09 | 3.71 |
| Mg | 1 | 1.944 | 32.047 | 48.090 | 82.440 | 191 | 14.23 | 3.73 |
| Zn | 1 | 1.959 | 17.850 | 42.135 | 79.281 | 181 | 1.96 | 0.50 |
| Zn | 1 | 2.014 | 16.653 | 41.643 | 79.024 | 153 | 1.67 | 0.43 |
| Zn | 1 | 1.988 | 17.767 | 42.055 | 79.238 | 176 | 1.91 | 0.49 |
| Zn | 1 | 1.986 | 17.120 | 42.027 | 79.230 | 175 | 1.89 | 0.49 |
| Zn | 1 | 1.902 | 17.105 | 42.189 | 79.323 | 186 | 1.99 | 0.51 |
| Zn | 1 | 1.917 | 16.514 | 41.968 | 79.213 | 174 | 1.86 | 0.48 |
| Zn | 1 | 1.918 | 17.357 | 42.076 | 79.258 | 178 | 1.92 | 0.50 |
| Zn | 1 | 1.931 | 16.972 | 42.007 | 79.226 | 175 | 1.88 | 0.49 |
| Sn | 1 | 2.067 | 11.323 | 40.463 | 78.422 | 165 | 0.54 | 0.14 |
| Sn | 1 | 2.089 | 11.426 | 40.471 | 78.428 | 166 | 0.55 | 0.14 |
| Sn | 1 | 2.102 | 11.417 | 40.434 | 78.407 | 162 | 0.53 | 0.14 |
| Sn | 1 | 2.077 | 11.693 | 40.594 | 78.493 | 178 | 0.59 | 0.15 |
| Sn | 1 | 2.094 | 12.714 | 40.734 | 78.563 | 191 | 0.63 | 0.16 |

### Limits

As a test, six supercells were drawn from the harmonic phonons' own distribution of displacements, with zero-point motion. This is the rms force that the harmonic constants miss in them, as a share of the whole, at the first of 100, 300 and 600 K where it passes 40%. The test's supercell is smaller than the phonons', and has harmonic constants of its own. A large share need not shift an element's mean frequency much.

| T (K) | All atoms of F2 | O | F | Mg | Zn | Sn |
| --- | --- | --- | --- | --- | --- | --- |
| 600 | 68% | 33% | 69% | 41% | 76% | 74% |

The motion is harmonic, so the peaks are symmetric. These values have no error bar of their own. In F2 68% of the rms force at 600 K isn't harmonic, so its values at that temperature and above are rough. No separate long-range electric term is added to the phonons, so the splitting of longitudinal from transverse optical modes is missing at Γ and rough near it.

## Optical properties of Mg5Zn8Sn5O4F28 in polymorph F2

Values are for ordering F2-1 (P1) alone. It stands for 100% of this polymorph's weight at 300 K, which includes any orderings that have no DFT of their own.

#### Set-up

The cell has 50 atoms, and these vectors in Å, which fix the axes x, y and z and all fractional coordinates: a₁ = (6.4615, 0.0002, -0.0008); a₂ = (0.9163, 9.9743, -0.0026); a₃ = (0.0433, 3.4045, 9.8457). The ground state is that of r²SCAN+rVV10 in VASP, at 600 eV on a 3×2×2 mesh, with 396 valence electrons.

```
       N       E                     dE             d eps       ncg     rms          rms(c)
DAV:   1    -0.448107843179E+03   -0.44811E+03   -0.84922E+00  7152   0.320E+01    0.248E+00
DAV:   2    -0.448072989967E+03    0.34853E-01   -0.13235E+00  5760   0.266E+01    0.130E+00
DAV:   3    -0.448150091105E+03   -0.77101E-01   -0.10614E+00  6800   0.130E+01    0.865E-01
DAV:   4    -0.448168856330E+03   -0.18765E-01   -0.21437E-01  6464   0.609E+00    0.541E-01
DAV:   5    -0.448177110683E+03   -0.82544E-02   -0.97422E-02  7136   0.361E+00    0.347E-01
DAV:   6    -0.448175584662E+03    0.15260E-02   -0.27436E-02  5984   0.253E+00    0.113E-01
DAV:   7    -0.448176931828E+03   -0.13472E-02   -0.12069E-02  6592   0.130E+00    0.942E-02
DAV:   8    -0.448177279720E+03   -0.34789E-03   -0.60261E-03  7208   0.583E-01    0.806E-02
DAV:   9    -0.448177100918E+03    0.17880E-03   -0.87856E-04  6160   0.388E-01    0.339E-02
DAV:  10    -0.448176925653E+03    0.17527E-03   -0.25419E-04  5352   0.255E-01    0.118E-02
DAV:  11    -0.448176868668E+03    0.56985E-04   -0.99239E-05  3936   0.134E-01    0.705E-03
DAV:  12    -0.448176873821E+03   -0.51531E-05   -0.58704E-05  3680   0.923E-02
   1 F= -.44817687E+03 E0= -.44817687E+03  d E =-.245519E-19
```

Its density was then held while many empty bands were found on other meshes. ε₂ is the sum of the squared dipoles of all the vertical transitions at each energy, integrated by tetrahedra, and ε₁ follows from it by the Kramers–Kronig relation. This treats electrons and holes as independent, so it has no excitons, no local fields and no transitions that need a phonon. These are the optical run's main settings.

```
ENCUT = 600
NBANDS = 383
ISMEAR = -5
SIGMA = 0.03
METAGGA = R2SCAN
LUSE_VDW = True
BPARAM = 11.95
CPARAM = 0.0093
ICHARG = 11
LOPTICS = True
OMEGAMAX = 120
NEDOS = 12001
CSHIFT = 1e-06
```

#### Convergence

On the 3×2×2 mesh VASP's real part begins with the static tensor:

```
  frequency dependent      REAL DIELECTRIC FUNCTION (independent particle, no local field effects) density-density
     E(ev)        X           Y           Z          XY          YZ          ZX
    0.000000    2.862776    2.883332    3.035028    0.023097    0.093509    0.009859
```

On the 4×3×2 mesh VASP's real part begins with the static tensor:

```
  frequency dependent      REAL DIELECTRIC FUNCTION (independent particle, no local field effects) density-density
     E(ev)        X           Y           Z          XY          YZ          ZX
    0.000000    2.863606    2.881584    3.029858    0.023190    0.091335    0.009193
```

| Mesh | Distinct points | Bands | Complete to (eV) | Least direct gap (eV) | ε₁(0) along x | Along y | Along z | Mean |
| --- | --- | --- | --- | --- | --- | --- | --- | --- |
| 3×2×2 | 8 | 384 | 25.56 | 3.241 | 2.863 | 2.883 | 3.035 | 2.927 |
| 4×3×2 | 14 | 384 | 25.53 | 3.198 | 2.864 | 2.882 | 3.030 | 2.925 |

A run is complete up to its top band's lowest level, measured from the valence top. VASP rounds the number of bands up to suit its processors, so two meshes can have unlike numbers. The finer mesh is the one used from here on. As a check, the static limit was also summed directly from the dipoles at the mesh's points, as ε = 1 + (8π e²/V) Σ w r²/ΔE, where r² is the squared dipole as a mean over x, y and z, with e² = 14.400 eV Å, V = 634.59 Å³ and w each point's weight with its spins. That gives 2.927, against 2.925 from VASP. Up to 23 eV, where both runs are complete, this sum is 2.822 on the coarser mesh and 2.822 on the finer. The table shows how this sum and the oscillator strengths build up with the transitions' energy.

| Up to (eV) | ε₁(0) so far | Electrons' worth of strength |
| --- | --- | --- |
| 4 | 1.130 | 0.76 |
| 5 | 1.335 | 2.75 |
| 6 | 1.560 | 5.86 |
| 7 | 1.725 | 9.07 |
| 8 | 1.894 | 13.44 |
| 9 | 2.027 | 17.82 |
| 10 | 2.128 | 22.03 |
| 11 | 2.219 | 26.65 |
| 12 | 2.304 | 31.79 |
| 14 | 2.448 | 42.99 |
| 16 | 2.562 | 54.80 |
| 18 | 2.659 | 67.58 |
| 20 | 2.740 | 80.97 |
| 22 | 2.800 | 93.21 |
| 24 | 2.840 | 102.89 |
| 26 | 2.871 | 111.69 |
| 28 | 2.894 | 119.37 |
| 30 | 2.907 | 124.36 |
| all | 2.927 | 137.81 |

A complete set of bands would give about the cell's 396 electrons, so 258 are missing, all in transitions above 25.53 eV. One electron's strength at the energy ΔE adds (4π e² ħ²/mV)/ΔE² = 2.17 eV²/ΔE² to the static permittivity. So the permittivity here is too low, by at most 258 × 2.17/25.53² = 0.86, and by less as far as those transitions lie higher.

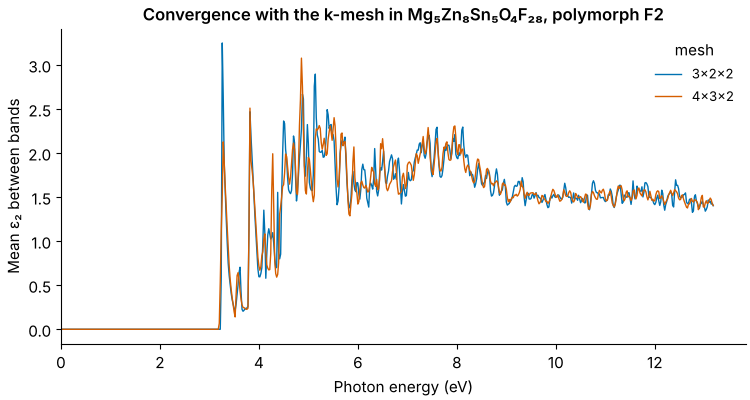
The mean ε₂ of transitions between bands on each k-mesh, as calculated, with no shift and no further smoothing.

#### The gap

The band edges were sought on the finer mesh and in a further run at the held density, at Γ and at the band edges' own points. These are VASP's levels in eV round the gap, where the edges and the least direct gap lie.

```
 k-point     2 :       0.5000    0.0000    0.0000
  band No.  band energies     occupation
    197       2.0372      2.00000
    198       2.6730      2.00000
    199       6.0111      0.00000
    200       6.2208      0.00000
 k-point     1 :       0.5000    0.3333    0.0000
  band No.  band energies     occupation
    197       2.0401      2.00000
    198       2.6693      2.00000
    199       5.8677      0.00000
    200       6.2557      0.00000
```

So r²SCAN+rVV10 has the valence top at (0.5, 0, 0) and the conduction bottom at (0.5, 0.333, 0), and its gap is 5.8677 − 2.6730 = 3.195 eV. The least direct gap is 3.198 eV, at (0.5, 0.333, 0).

A semilocal functional tends to make gaps too narrow, so the levels were calculated again in the hybrid HSE06. A gap needs fewer k-points than a spectrum does. It was run at 500 eV on a 2×2×2 mesh, with the band edges' own points added at no weight where the mesh lacks them. r²SCAN was run first with the same settings and no rVV10, to give the starting orbitals and a gap to compare with.

```
 k-point     2 :       0.5000    0.0000    0.0000
  band No.  band energies     occupation
    197       2.0575      2.00000
    198       2.6967      2.00000
    199       6.0734      0.00000
    200       6.2820      0.00000
 k-point     4 :       0.5000    0.5000    0.0000
  band No.  band energies     occupation
    197       2.0612      2.00000
    198       2.6922      2.00000
    199       5.8917      0.00000
    200       6.3448      0.00000
```

Its gap is 5.8917 − 2.6967 = 3.195 eV, and its least direct gap among these few points 3.200 eV. The hybrid then took these settings and cycles.

```
ENCUT = 500
NBANDS = 216
GGA = PE
LHFCALC = True
HFSCREEN = 0.20787
PRECFOCK = Fast
```

```
       N       E                     dE             d eps       ncg     rms          rms(c)
DAV:   1    -0.289249516689E+03   -0.28925E+03   -0.62555E+00  7776   0.624E+01    0.116E+00
DAV:   2    -0.289411661590E+03   -0.16214E+00   -0.13612E+00  7776   0.897E+00    0.102E+00
DAV:   3    -0.289419106693E+03   -0.74451E-02   -0.52604E-02  5296   0.422E+00    0.762E-01
DAV:   4    -0.289426773509E+03   -0.76668E-02   -0.59494E-02  6624   0.156E+00    0.658E-01
DAV:   5    -0.289428599237E+03   -0.18257E-02   -0.51964E-03  4208   0.111E+00    0.484E-01
DAV:   6    -0.289429547394E+03   -0.94816E-03   -0.22604E-03  2976   0.498E-01    0.365E-01
DAV:   7    -0.289430095546E+03   -0.54815E-03   -0.10362E-03  2608   0.484E-01    0.272E-01
DAV:   8    -0.289430428789E+03   -0.33324E-03   -0.91204E-04  2544   0.416E-01
   1 F= -.28943043E+03 E0= -.28943043E+03  d E =-.104475E-11
```

These are its levels at every point that was run.

```
 k-point     1 :       0.0000    0.0000    0.0000
  band No.  band energies     occupation
    197       1.5879      2.00000
    198       2.2683      2.00000
    199       6.5175      0.00000
    200       6.8267      0.00000
 k-point     2 :       0.5000    0.0000    0.0000
  band No.  band energies     occupation
    197       1.5848      2.00000
    198       2.2979      2.00000
    199       6.4086      0.00000
    200       6.5562      0.00000
 k-point     3 :       0.0000    0.5000    0.0000
  band No.  band energies     occupation
    197       1.5844      2.00000
    198       2.2693      2.00000
    199       6.5351      0.00000
    200       6.7401      0.00000
 k-point     4 :       0.5000    0.5000    0.0000
  band No.  band energies     occupation
    197       1.5889      2.00000
    198       2.2926      2.00000
    199       6.2024      0.00000
    200       6.6303      0.00000
 k-point     5 :       0.0000    0.0000    0.5000
  band No.  band energies     occupation
    197       1.7036      2.00000
    198       2.2962      2.00000
    199       6.2138      0.00000
    200       6.5335      0.00000
 k-point     6 :       0.5000    0.0000    0.5000
  band No.  band energies     occupation
    197       1.6528      2.00000
    198       2.2971      2.00000
    199       6.1974      0.00000
    200       6.5911      0.00000
 k-point     7 :       0.0000    0.5000    0.5000
  band No.  band energies     occupation
    197       1.6937      2.00000
    198       2.2963      2.00000
    199       6.2032      0.00000
    200       6.4719      0.00000
 k-point     8 :       0.5000    0.5000    0.5000
  band No.  band energies     occupation
    197       1.6500      2.00000
    198       2.2925      2.00000
    199       6.1785      0.00000
    200       6.5812      0.00000
 k-point     9 :       0.5000    0.3333    0.0000
  band No.  band energies     occupation
    197       1.5878      2.00000
    198       2.2939      2.00000
    199       6.2455      0.00000
    200       6.5994      0.00000
```

The valence top lies at (0.5, 0, 0) and the conduction bottom at (0.5, 0.5, 0.5), so the gap is 6.1785 − 2.2979 = 3.881 eV. Among these points the least direct gap is 3.886 eV, at (0.5, 0.5, 0.5). At the same settings the hybrid thus changes the gap by +0.686 eV. Those settings, with no rVV10, a lower cutoff and fewer points, take the gap from r²SCAN+rVV10's 3.195 to 3.195 eV, which no error bar here covers. Against the gap of the spectrum's own bands, HSE06's lies 3.8806 − 3.1947 = 0.6859 eV higher. Moving all their empty levels up by that puts their least direct gap at 3.198 + 0.686 = 3.88 eV.

For an error bar both were run again on a 2×1×1 mesh. First r²SCAN, then HSE06:

```
 k-point     2 :       0.5000    0.0000    0.0000
  band No.  band energies     occupation
    197       2.0547      2.00000
    198       2.6938      2.00000
    199       6.0734      0.00000
    200       6.2794      0.00000
 k-point     3 :       0.5000    0.3333    0.0000
  band No.  band energies     occupation
    197       2.0574      2.00000
    198       2.6904      2.00000
    199       5.9295      0.00000
    200       6.3174      0.00000
```

```
 k-point     3 :       0.5000    0.3333    0.0000
  band No.  band energies     occupation
    197       1.5857      2.00000
    198       2.2885      2.00000
    199       6.2428      0.00000
    200       6.5967      0.00000
```

Here the gaps are 5.9295 − 2.6938 = 3.236 eV and 6.2428 − 2.2885 = 3.954 eV, so the hybrid's change is +0.719 eV. HSE06's gaps on the two meshes differ by |3.8806 − 3.9543| = 0.0737 eV.

Heavy atoms' orbitals make up part of the band edges, so r²SCAN was also run with spinors and spin–orbit coupling, self-consistently on a 2×2×2 mesh with the band edges' own points added. These are the edges without the coupling, and then with it, where each level holds one electron.

```
 k-point     2 :       0.5000    0.0000    0.0000
  band No.  band energies     occupation
    197       2.0575      2.00000
    198       2.6968      2.00000
    199       6.0734      0.00000
    200       6.2820      0.00000
 k-point     4 :       0.5000    0.5000    0.0000
  band No.  band energies     occupation
    197       2.0612      2.00000
    198       2.6923      2.00000
    199       5.8917      0.00000
    200       6.3448      0.00000
```

```
 k-point     2 :       0.5000    0.0000    0.0000
  band No.  band energies     occupation
    393       2.0536      1.00000
    394       2.0536      1.00000
    395       2.6915      1.00000
    396       2.6915      1.00000
    397       6.0587      0.00000
    398       6.0587      0.00000
    399       6.2558      0.00000
    400       6.2558      0.00000
 k-point     4 :       0.5000    0.5000    0.0000
  band No.  band energies     occupation
    393       2.0573      1.00000
    394       2.0573      1.00000
    395       2.6870      1.00000
    396       2.6870      1.00000
    397       5.8781      0.00000
    398       5.8781      0.00000
    399       6.3199      0.00000
    400       6.3199      0.00000
```

The gap goes from 5.8917 − 2.6968 = 3.195 eV to 5.8781 − 2.6915 = 3.187 eV, a change of -0.008 eV. Added to HSE06's gap, that gives 3.87 eV. The spectrum below leaves the coupling out.

#### Which transitions are allowed

A transition's oscillator strength along an axis is f = ΔE |r|² / (ħ²/2m), with r the dipole between its two states, read from VASP's file WAVEDER. It is added up over degenerate levels, for one spin. ħ²/2m is 3.810 eV Å². Here and below, physical constants are CODATA's. V1 is the highest filled band and C1 the lowest empty one. Here a transition counts as allowed if f reaches 0.05 along some axis, as forbidden if it stays under 0.001, and as weak in between. These are the lowest at the points of the further run, among those from at most the 11 highest filled bands to at most the 7 lowest empty ones, with r²SCAN+rVV10's own energies.

At (0.5, 0.333, 0):

| ΔE (eV) | From | To | r² along x, y, z (Å²) | f along x | f along y | f along z | Kind |
| --- | --- | --- | --- | --- | --- | --- | --- |
| 3.198 | V1 (O p 38%, Sn s 24%, Sn p 18% and F p 16%) | C1 (Sn p 28%, Zn s 24%, F p 15% and F s 10%) | 0.0822, 0.0456, 0.0072 | 0.0690 | 0.0383 | 0.0060 | allowed |
| 3.586 | V1 (O p 38%, Sn s 24%, Sn p 18% and F p 16%) | C2 (Sn p 51% and F p 19%) | 0.0357, 0.1256, 0.0522 | 0.0336 | 0.1182 | 0.0491 | allowed |
| 3.828 | V2 (O p 32%, Sn s 28%, F p 22% and Sn p 12%) | C1 (Sn p 28%, Zn s 24%, F p 15% and F s 10%) | 0.0709, 0.0050, 0.0336 | 0.0712 | 0.0050 | 0.0338 | allowed |
| 3.927 | V1 (O p 38%, Sn s 24%, Sn p 18% and F p 16%) | C3 (Sn p 52% and F p 15%) | 0.0167, 0.0271, 0.1327 | 0.0172 | 0.0279 | 0.1368 | allowed |
| 4.028 | V3 (O p 28%, F p 25%, Sn s 25% and Sn p 13%) | C1 (Sn p 28%, Zn s 24%, F p 15% and F s 10%) | 0.2943, 0.0609, 0.0219 | 0.3111 | 0.0644 | 0.0232 | allowed |
| 4.114 | V1 (O p 38%, Sn s 24%, Sn p 18% and F p 16%) | C4 (Sn p 49% and F p 17%) | 0.0129, 0.0296, 0.0274 | 0.0140 | 0.0319 | 0.0295 | weak |
| 4.216 | V2 (O p 32%, Sn s 28%, F p 22% and Sn p 12%) | C2 (Sn p 51% and F p 19%) | 0.0104, 0.0179, 0.0403 | 0.0115 | 0.0198 | 0.0446 | weak |
| 4.300 | V1 (O p 38%, Sn s 24%, Sn p 18% and F p 16%) | C5 (Sn p 47%, F p 16% and Zn s 11%) | 0.0565, 0.0079, 0.0149 | 0.0638 | 0.0089 | 0.0169 | allowed |
| 4.372 | V1 (O p 38%, Sn s 24%, Sn p 18% and F p 16%) | C6 (Sn p 43%, F p 17% and Zn s 16%) | 0.0379, 0.0149, 0.1083 | 0.0435 | 0.0171 | 0.1243 | allowed |
| 4.416 | V3 (O p 28%, F p 25%, Sn s 25% and Sn p 13%) | C2 (Sn p 51% and F p 19%) | 0.0394, 0.0714, 0.0537 | 0.0456 | 0.0828 | 0.0622 | allowed |
| 4.448 | V4 (F p 31%, O p 26%, Sn s 21% and Sn p 11%) | C1 (Sn p 28%, Zn s 24%, F p 15% and F s 10%) | 0.3255, 0.0153, 0.0028 | 0.3800 | 0.0179 | 0.0032 | allowed |
| 4.557 | V2 (O p 32%, Sn s 28%, F p 22% and Sn p 12%) | C3 (Sn p 52% and F p 15%) | 0.0385, 0.0503, 0.1218 | 0.0461 | 0.0601 | 0.1457 | allowed |

At (0.5, 0, 0):

| ΔE (eV) | From | To | r² along x, y, z (Å²) | f along x | f along y | f along z | Kind |
| --- | --- | --- | --- | --- | --- | --- | --- |
| 3.338 | V1 (O p 38%, Sn s 24%, Sn p 18% and F p 15%) | C1 (Sn p 26%, Zn s 25% and F p 16%) | 0.0499, 0.0157, 0.0029 | 0.0437 | 0.0138 | 0.0025 | weak |
| 3.548 | V1 (O p 38%, Sn s 24%, Sn p 18% and F p 15%) | C2 (Sn p 49% and F p 18%) | 0.0741, 0.2476, 0.0576 | 0.0690 | 0.2306 | 0.0537 | allowed |
| 3.911 | V1 (O p 38%, Sn s 24%, Sn p 18% and F p 15%) | C3 (Sn p 43% and F p 18%) | 0.0093, 0.0354, 0.0058 | 0.0095 | 0.0364 | 0.0059 | weak |
| 3.974 | V2 (O p 32%, Sn s 27%, F p 22% and Sn p 12%) | C1 (Sn p 26%, Zn s 25% and F p 16%) | 0.1012, 0.0069, 0.0136 | 0.1056 | 0.0072 | 0.0142 | allowed |
| 4.041 | V1 (O p 38%, Sn s 24%, Sn p 18% and F p 15%) | C4 (Sn p 53% and F p 16%) | 0.1465, 0.0018, 0.1733 | 0.1554 | 0.0019 | 0.1839 | allowed |
| 4.179 | V3 (O p 27%, Sn s 26%, F p 25% and Sn p 13%) | C1 (Sn p 26%, Zn s 25% and F p 16%) | 0.2596, 0.0002, 0.0000 | 0.2847 | 0.0002 | 0.0000 | allowed |
| 4.184 | V2 (O p 32%, Sn s 27%, F p 22% and Sn p 12%) | C2 (Sn p 49% and F p 18%) | 0.0652, 0.0038, 0.0000 | 0.0716 | 0.0042 | 0.0000 | allowed |
| 4.290 | V1 (O p 38%, Sn s 24%, Sn p 18% and F p 15%) | C5 (Sn p 52% and F p 16%) | 0.0001, 0.0075, 0.0733 | 0.0001 | 0.0084 | 0.0825 | allowed |
| 4.389 | V3 (O p 27%, Sn s 26%, F p 25% and Sn p 13%) | C2 (Sn p 49% and F p 18%) | 0.0039, 0.0333, 0.1287 | 0.0045 | 0.0384 | 0.1483 | allowed |
| 4.439 | V1 (O p 38%, Sn s 24%, Sn p 18% and F p 15%) | C6 (Sn p 48%, F p 19% and Zn s 15%) | 0.0259, 0.0824, 0.0502 | 0.0301 | 0.0960 | 0.0585 | allowed |
| 4.547 | V2 (O p 32%, Sn s 27%, F p 22% and Sn p 12%) | C3 (Sn p 43% and F p 18%) | 0.0079, 0.0002, 0.1784 | 0.0095 | 0.0002 | 0.2129 | allowed |
| 4.562 | V1 (O p 38%, Sn s 24%, Sn p 18% and F p 15%) | C7 (Sn p 52% and F p 16%) | 0.0071, 0.0883, 0.0893 | 0.0085 | 0.1057 | 0.1070 | allowed |

At Γ:

| ΔE (eV) | From | To | r² along x, y, z (Å²) | f along x | f along y | f along z | Kind |
| --- | --- | --- | --- | --- | --- | --- | --- |
| 3.512 | V1 (O p 37%, Sn s 24%, Sn p 18% and F p 16%) | C1 (Sn p 40%, Zn s 17% and F p 15%) | 0.0044, 0.2270, 0.0643 | 0.0040 | 0.2092 | 0.0593 | allowed |
| 3.795 | V1 (O p 37%, Sn s 24%, Sn p 18% and F p 16%) | C2 (Sn p 33%, Zn s 24% and F p 21%) | 0.0011, 0.1833, 0.0038 | 0.0010 | 0.1825 | 0.0038 | allowed |
| 3.992 | V1 (O p 37%, Sn s 24%, Sn p 18% and F p 16%) | C3 (Sn p 39%, Zn s 21% and F p 14%) | 0.0007, 0.0144, 0.1653 | 0.0007 | 0.0150 | 0.1731 | allowed |
| 4.100 | V1 (O p 37%, Sn s 24%, Sn p 18% and F p 16%) | C4 (Sn p 50%, F p 17% and Zn s 11%) | 0.0451, 0.0005, 0.0103 | 0.0485 | 0.0005 | 0.0110 | weak |
| 4.115 | V2 (O p 34%, Sn s 25%, F p 21% and Sn p 14%) | C1 (Sn p 40%, Zn s 17% and F p 15%) | 0.0150, 0.0195, 0.0455 | 0.0163 | 0.0211 | 0.0492 | weak |
| 4.278 | V1 (O p 37%, Sn s 24%, Sn p 18% and F p 16%) | C5 (Sn p 53% and F p 19%) | 0.0048, 0.1278, 0.0514 | 0.0054 | 0.1435 | 0.0577 | allowed |
| 4.308 | V1 (O p 37%, Sn s 24%, Sn p 18% and F p 16%) | C6 (Sn p 39%, Zn s 16% and F p 15%) | 0.0123, 0.0042, 0.0110 | 0.0139 | 0.0047 | 0.0124 | weak |
| 4.398 | V2 (O p 34%, Sn s 25%, F p 21% and Sn p 14%) | C2 (Sn p 33%, Zn s 24% and F p 21%) | 0.0006, 0.0177, 0.0426 | 0.0007 | 0.0204 | 0.0492 | weak |
| 4.399 | V3 (Sn s 28%, O p 27%, F p 24% and Sn p 12%) | C1 (Sn p 40%, Zn s 17% and F p 15%) | 0.0000, 0.0064, 0.0886 | 0.0000 | 0.0074 | 0.1023 | allowed |
| 4.595 | V2 (O p 34%, Sn s 25%, F p 21% and Sn p 14%) | C3 (Sn p 39%, Zn s 21% and F p 14%) | 0.0071, 0.0028, 0.1298 | 0.0085 | 0.0033 | 0.1565 | allowed |
| 4.682 | V3 (Sn s 28%, O p 27%, F p 24% and Sn p 12%) | C2 (Sn p 33%, Zn s 24% and F p 21%) | 0.0011, 0.0006, 0.1979 | 0.0013 | 0.0007 | 0.2431 | allowed |
| 4.703 | V2 (O p 34%, Sn s 25%, F p 21% and Sn p 14%) | C4 (Sn p 50%, F p 17% and Zn s 11%) | 0.0176, 0.0014, 0.1951 | 0.0217 | 0.0018 | 0.2409 | allowed |

The lowest transition, at (0.5, 0.333, 0), goes from O p 38%, Sn s 24%, Sn p 18% and F p 16% to Sn p 28%, Zn s 24%, F p 15% and F s 10%. It is allowed, with f = 0.069 along x.

#### The spectrum

These are rows of VASP's imaginary part, every 0.1 eV and then every 0.5, on the 4×3×2 mesh, from just under the gap, before any shift.

```
  frequency dependent IMAGINARY DIELECTRIC FUNCTION (independent particle, no local field effects) density-density
     E(ev)      X         Y         Z        XY        YZ        ZX
    2.900000    0.000000    0.000000    0.000000    0.000000    0.000000    0.000000
    3.000000    0.000000    0.000000    0.000000    0.000000    0.000000    0.000000
    3.100000    0.000000    0.000000    0.000000    0.000000    0.000000    0.000000
    3.200000    0.007902    0.021608    0.039930   -0.006040    0.027100   -0.003513
    3.300000    0.148265    1.900083    3.625048   -0.048983    2.379281    0.025729
    3.400000    0.027862    0.860373    1.263629    0.020471    0.878392    0.064335
    3.500000    0.020995    0.307850    0.269273    0.004066    0.202415    0.009776
    3.600000    0.279918    0.919864    0.460340   -0.091047    0.412986    0.004477
    3.700000    0.107302    0.348453    0.279347   -0.013523    0.004640    0.006051
    3.800000    0.173623    0.255736    2.365455   -0.024383    0.184748    0.045365
    3.900000    0.390559    0.419397    3.844607    0.027610    0.310852    0.152169
    4.000000    0.380429    0.208065    1.569393    0.018246    0.115302    0.098621
    4.100000    1.225957    0.695144    1.168337   -0.079186    0.188702    0.045898
    4.200000    1.137378    0.275569    0.603214    0.170869   -0.104490   -0.128294
    4.300000    1.314154    1.181412    1.432624   -0.176055    0.355627    0.244399
    4.400000    0.605402    0.549802    1.055642    0.138642    0.178754    0.178782
    4.500000    2.195617    0.744317    1.965535    0.186292    0.061394   -0.066476
    4.600000    1.684834    0.944183    2.561992    0.109386    0.168204    0.184143
    4.700000    2.130610    1.421602    2.807615    0.184872    0.016304    0.240310
    4.800000    1.499290    1.972844    1.802258    0.080870   -0.128843    0.221113
    4.900000    1.599254    2.593950    2.588229    0.360744   -0.513003    0.088943
    5.000000    1.866293    2.442779    1.587909    0.183463   -0.209908    0.095851
    5.100000    1.547051    1.620572    1.168861    0.089380    0.018992   -0.033420
    5.200000    2.586837    2.292758    1.963345    0.028449    0.304130   -0.037907
    5.300000    2.362242    2.538955    1.380432    0.367513   -0.122213   -0.111676
    5.400000    2.151732    2.790775    1.613701    0.631583   -0.108035    0.111245
    5.500000    2.333023    2.974940    1.477463    0.720378   -0.106533    0.022500
    5.600000    1.780952    1.853482    1.167135    0.225812   -0.079614   -0.129641
    5.700000    1.866812    2.624368    1.774489    0.241948   -0.128396   -0.163425
    5.800000    1.494383    1.698243    1.180693    0.216386   -0.075629   -0.074379
    5.900000    2.402916    1.791677    1.598905    0.252696   -0.180832    0.042301
    6.000000    1.827191    1.330210    1.101105    0.166756    0.018034    0.070759
    6.100000    1.683734    1.804304    1.421340    0.110322   -0.150358   -0.020223
    6.200000    1.638356    1.669857    1.351740    0.111390   -0.073411    0.037582
    6.300000    1.656645    2.155348    1.541163   -0.047835    0.219358   -0.166870
    6.400000    1.355940    1.668031    1.662040    0.060034   -0.071344   -0.277464
    6.500000    1.942577    2.252223    2.356377   -0.095795   -0.004121   -0.231068
    6.600000    1.638206    1.545366    1.514939   -0.224796    0.055122   -0.122763
    6.700000    2.036709    1.660387    1.686425   -0.006406    0.149988   -0.040087
    6.800000    1.846841    1.442718    1.555111   -0.049954    0.003067   -0.047855
    6.900000    1.763586    1.718012    1.808766   -0.199867   -0.023403    0.108224
    7.000000    1.659411    1.971652    2.058588   -0.177191   -0.127337    0.087147
    7.100000    1.802623    1.742521    1.764800   -0.164652   -0.038123    0.247551
    7.200000    2.266355    1.753605    1.955695   -0.102338   -0.059999    0.323808
    7.300000    2.389430    1.856817    1.922761   -0.352182   -0.022536    0.291769
    7.400000    2.288338    1.887472    2.265256   -0.139351   -0.054397   -0.130830
    7.500000    2.049665    1.747402    1.591206   -0.241893   -0.158796   -0.021798
    7.600000    2.439037    2.037331    2.046947   -0.197630   -0.294832   -0.135153
    7.700000    2.087312    1.767473    1.622869   -0.141192   -0.145758   -0.120918
    7.800000    2.593170    1.940909    1.870043   -0.175627   -0.266662   -0.217328
    7.900000    2.489418    1.964525    1.711901   -0.391957   -0.006066   -0.057815
    8.000000    2.279241    1.870806    1.912756   -0.229423   -0.228165   -0.255912
    8.100000    2.158013    2.146460    1.843565   -0.307120    0.070038   -0.329198
    8.200000    1.893982    1.970870    1.668198   -0.255014    0.222947   -0.127310
    8.300000    1.670306    1.826668    1.697896   -0.070290    0.068790   -0.107063
    8.400000    1.974245    1.935794    1.753218   -0.100762    0.144437    0.055614
    8.500000    1.748528    1.812486    1.566941   -0.177149    0.227100   -0.142436
    8.600000    1.904801    1.938551    1.618039   -0.020828    0.298611   -0.174910
    8.700000    1.749410    1.746278    1.445133    0.007592    0.139795   -0.048037
    8.800000    1.896880    1.542508    1.626071    0.102986    0.091318   -0.083917
    8.900000    1.695415    1.501379    1.480825    0.195733    0.134538   -0.016030
    9.000000    1.599229    1.442347    1.733854    0.210666    0.032914    0.004149
    9.100000    1.620342    1.374929    1.458297    0.143481    0.020616    0.005483
    9.200000    1.747648    1.452051    1.434403    0.107241   -0.045522   -0.065555
    9.300000    1.762371    1.561945    1.744514    0.161451    0.111050   -0.051309
    9.400000    1.606457    1.508741    1.469518    0.062929   -0.001396    0.039612
    9.500000    1.591963    1.498900    1.535529    0.077703   -0.006483   -0.015897
    9.600000    1.596196    1.522954    1.538838    0.098096    0.075235   -0.014375
    9.700000    1.450548    1.427139    1.484311    0.102272    0.013107    0.095025
    9.800000    1.370216    1.474677    1.473863    0.080530    0.004872    0.144424
    9.900000    1.494862    1.555622    1.504199    0.031943    0.008664    0.010255
   10.000000    1.552475    1.470703    1.488187    0.012313   -0.040422    0.107415
   10.100000    1.478377    1.429903    1.466440   -0.067739   -0.081081    0.038632
   10.200000    1.507242    1.543899    1.496231    0.022543   -0.046263   -0.002420
   10.300000    1.509820    1.619330    1.533493   -0.029567   -0.050599    0.005762
   10.400000    1.526670    1.541605    1.596733   -0.051909   -0.050130   -0.025003
   10.500000    1.451282    1.430531    1.639926   -0.041592   -0.072070    0.033824
   10.600000    1.461797    1.546704    1.588408   -0.026689   -0.080205    0.065966
   10.700000    1.281725    1.400530    1.520921   -0.042480   -0.041906    0.047634
   10.800000    1.440808    1.489917    1.549880   -0.075004   -0.025565    0.076750
   10.900000    1.502169    1.438746    1.740360   -0.137613   -0.110104    0.122121
   11.000000    1.614581    1.286970    1.526179   -0.124941   -0.069931    0.133013
   11.100000    1.614390    1.405729    1.689976   -0.154218   -0.005993    0.089373
   11.200000    1.414407    1.322380    1.519335   -0.053629    0.031504    0.004139
   11.300000    1.570189    1.562134    1.753376   -0.082535    0.037254    0.056661
   11.400000    1.437666    1.461824    1.532142   -0.113402    0.003734    0.026838
   11.500000    1.440759    1.469972    1.616208   -0.127154    0.076362   -0.046862
   11.600000    1.475939    1.436924    1.632338   -0.058060    0.094398   -0.050318
   11.700000    1.509362    1.647849    1.496705   -0.091899   -0.002153   -0.088871
   11.800000    1.580786    1.623333    1.555750   -0.093540    0.018520    0.035155
   11.900000    1.448958    1.613009    1.668451   -0.064576    0.046982    0.083038
   12.000000    1.358474    1.439475    1.571583   -0.142501   -0.047550    0.095428
   12.100000    1.429376    1.485970    1.506053   -0.140270   -0.011626    0.092560
   12.200000    1.422607    1.404462    1.386463   -0.058608    0.028494   -0.023639
   12.300000    1.507131    1.482814    1.639291   -0.015054    0.016542    0.098796
   12.400000    1.583798    1.553586    1.662791   -0.052782    0.039645    0.026579
   12.500000    1.473996    1.400985    1.542997   -0.045887    0.027609   -0.051197
   12.600000    1.453476    1.413546    1.461940   -0.051601    0.049551   -0.041607
   12.700000    1.390531    1.418161    1.473184   -0.026150    0.010172   -0.070963
   12.800000    1.497326    1.429684    1.484292    0.012550    0.028109   -0.018687
   12.900000    1.353305    1.347627    1.461536    0.069688    0.042835   -0.100680
   13.000000    1.296294    1.436423    1.441451    0.035694    0.067812   -0.043430
   13.100000    1.370614    1.471841    1.562313   -0.016247    0.020372   -0.012820
   13.500000    1.506651    1.508269    1.440523    0.054256    0.163159   -0.003925
   14.000000    1.491042    1.459756    1.518031    0.066144    0.154207    0.018843
   14.500000    1.270468    1.356828    1.414053    0.056160    0.033107    0.032562
   15.000000    1.246552    1.315927    1.361399    0.008650    0.008208    0.001910
   15.500000    1.188861    1.402234    1.318587    0.033321    0.007920    0.038462
   16.000000    1.271351    1.349678    1.308977    0.011422    0.011743   -0.009003
   16.500000    1.249722    1.316636    1.282275    0.062556   -0.026045    0.009156
   17.000000    1.303752    1.393972    1.265894    0.001110   -0.010285    0.004757
   17.500000    1.276052    1.328840    1.270504   -0.001563   -0.058411   -0.044945
   18.000000    1.330858    1.251254    1.214301    0.048867   -0.046599   -0.034956
   18.500000    1.231743    1.256105    1.164838    0.042288   -0.031075   -0.041466
   19.000000    1.236581    1.207806    1.189454    0.020950   -0.063618    0.021310
   19.500000    1.152718    1.186387    1.226698   -0.015379   -0.059356    0.037235
   20.000000    1.153721    1.082036    1.215046    0.020009    0.008976    0.005435
   20.500000    1.091256    1.007248    1.094858    0.002857    0.007986   -0.001684
   21.000000    1.032200    1.018203    0.982076    0.005663    0.023932   -0.007067
   21.500000    0.938279    0.946967    0.946167    0.014059    0.017493   -0.023360
   22.000000    0.849922    0.879902    0.852558   -0.017288   -0.002519    0.000504
   22.500000    0.796385    0.797890    0.818281   -0.023727    0.015146    0.005098
   23.000000    0.720302    0.715027    0.714093   -0.018113    0.005042   -0.017594
   23.500000    0.670910    0.650392    0.621027   -0.004929    0.013669    0.003789
   24.000000    0.629863    0.632355    0.598821   -0.003601    0.012957   -0.008124
```

Every transition under 30 eV was moved up by the 0.686 eV that brings the gap to HSE06's, with its dipole kept, and ε₁ was found again. That takes the mean static permittivity from 2.93 to 2.77, with principal values from 2.69 to 2.90.

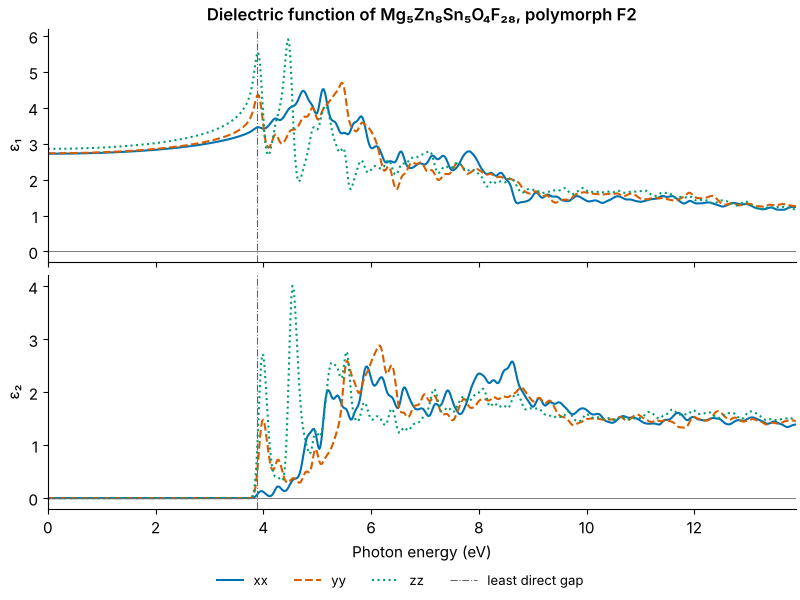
The real (top) and imaginary (bottom) diagonal parts of the dielectric tensor from independent transitions in r²SCAN+rVV10, moved up by 0.69 eV to HSE06's gap, smoothed by 0.05 eV.

The table gives the tensor that results, in the axes above, each value as a mean over 0.02 eV. The complex index is n + ik = √ε, the absorption coefficient is α = 4πk/λ, and the reflectance face on is |(√ε − 1)/(√ε + 1)|². In the table n, k and α are those of the mean of the tensor's diagonal, and R is the mean over its three principal polarisations.

| Energy (eV) | ε₁ xx | ε₁ yy | ε₁ zz | ε₁ xy | ε₁ xz | ε₁ yz | ε₂ xx | ε₂ yy | ε₂ zz | ε₂ xy | ε₂ xz | ε₂ yz | n | k | α (1/µm) | R (%) |
| --- | --- | --- | --- | --- | --- | --- | --- | --- | --- | --- | --- | --- | --- | --- | --- | --- |
| 0.0 | 2.72 | 2.73 | 2.86 | 0.02 | 0.01 | 0.08 | 0.00 | 0.00 | 0.00 | 0.00 | 0.00 | 0.00 | 1.665 | 0.000 | 0.00 | 6.2 |
| 0.5 | 2.73 | 2.74 | 2.87 | 0.02 | 0.01 | 0.08 | 0.00 | 0.00 | 0.00 | 0.00 | 0.00 | 0.00 | 1.667 | 0.000 | 0.00 | 6.3 |
| 1.0 | 2.75 | 2.76 | 2.89 | 0.02 | 0.01 | 0.08 | 0.00 | 0.00 | 0.00 | 0.00 | 0.00 | 0.00 | 1.674 | 0.000 | 0.00 | 6.3 |
| 1.5 | 2.78 | 2.80 | 2.94 | 0.02 | 0.01 | 0.09 | 0.00 | 0.00 | 0.00 | 0.00 | 0.00 | 0.00 | 1.685 | 0.000 | 0.00 | 6.5 |
| 2.0 | 2.83 | 2.86 | 3.02 | 0.02 | 0.01 | 0.10 | 0.00 | 0.00 | 0.00 | 0.00 | 0.00 | 0.00 | 1.703 | 0.000 | 0.00 | 6.8 |
| 2.5 | 2.91 | 2.94 | 3.13 | 0.03 | 0.01 | 0.12 | 0.00 | 0.00 | 0.00 | 0.00 | 0.00 | 0.00 | 1.730 | 0.000 | 0.00 | 7.2 |
| 2.9 | 2.99 | 3.04 | 3.28 | 0.03 | 0.01 | 0.15 | 0.00 | 0.00 | 0.00 | 0.00 | 0.00 | 0.00 | 1.762 | 0.000 | 0.00 | 7.6 |
| 3.0 | 3.01 | 3.08 | 3.33 | 0.03 | 0.02 | 0.17 | 0.00 | 0.00 | 0.00 | 0.00 | 0.00 | 0.00 | 1.772 | 0.000 | 0.00 | 7.7 |
| 3.1 | 3.04 | 3.11 | 3.39 | 0.03 | 0.02 | 0.18 | 0.00 | 0.00 | 0.00 | 0.00 | 0.00 | 0.00 | 1.783 | 0.000 | 0.00 | 7.9 |
| 3.2 | 3.07 | 3.16 | 3.45 | 0.03 | 0.02 | 0.20 | 0.00 | 0.00 | 0.00 | 0.00 | 0.00 | 0.00 | 1.796 | 0.000 | 0.00 | 8.1 |
| 3.3 | 3.10 | 3.20 | 3.53 | 0.03 | 0.02 | 0.22 | 0.00 | 0.00 | 0.00 | 0.00 | 0.00 | 0.00 | 1.811 | 0.000 | 0.00 | 8.3 |
| 3.4 | 3.14 | 3.26 | 3.62 | 0.03 | 0.02 | 0.26 | 0.00 | 0.00 | 0.00 | 0.00 | 0.00 | 0.00 | 1.828 | 0.000 | 0.00 | 8.5 |
| 3.5 | 3.18 | 3.33 | 3.73 | 0.03 | 0.02 | 0.30 | 0.00 | 0.00 | 0.00 | 0.00 | 0.00 | 0.00 | 1.849 | 0.000 | 0.00 | 8.8 |
| 3.6 | 3.23 | 3.43 | 3.89 | 0.03 | 0.02 | 0.37 | 0.00 | 0.00 | 0.00 | 0.00 | 0.00 | 0.00 | 1.875 | 0.000 | 0.00 | 9.2 |
| 3.7 | 3.29 | 3.56 | 4.12 | 0.03 | 0.02 | 0.48 | 0.00 | 0.00 | 0.00 | 0.00 | 0.00 | 0.00 | 1.913 | 0.000 | 0.00 | 9.8 |
| 3.8 | 3.36 | 3.81 | 4.56 | 0.02 | 0.02 | 0.71 | 0.00 | 0.00 | 0.00 | 0.00 | 0.00 | 0.00 | 1.977 | 0.000 | 0.00 | 10.6 |
| 3.9 | 3.53 | 4.75 | 6.30 | -0.06 | -0.02 | 1.82 | 0.09 | 0.38 | 0.73 | -0.08 | -0.06 | 0.50 | 2.206 | 0.091 | 3.58 | 13.6 |
| 4.0 | 3.39 | 3.26 | 3.17 | 0.11 | 0.11 | -0.32 | 0.13 | 1.75 | 3.23 | -0.04 | 0.03 | 2.13 | 1.866 | 0.456 | 18.48 | 13.7 |
| 4.1 | 3.49 | 2.77 | 2.52 | 0.07 | 0.04 | -0.88 | 0.02 | 0.75 | 1.07 | 0.02 | 0.06 | 0.75 | 1.720 | 0.178 | 7.41 | 9.0 |
| 4.2 | 3.76 | 3.35 | 3.41 | -0.01 | 0.06 | -0.45 | 0.03 | 0.27 | 0.18 | 0.00 | 0.00 | 0.14 | 1.874 | 0.042 | 1.79 | 9.3 |
| 4.3 | 3.58 | 2.91 | 3.84 | 0.14 | 0.02 | -0.51 | 0.23 | 0.80 | 0.38 | -0.07 | -0.01 | 0.34 | 1.860 | 0.126 | 5.51 | 9.5 |
| 4.4 | 3.79 | 3.05 | 4.91 | 0.12 | 0.13 | -0.31 | 0.11 | 0.31 | 0.30 | -0.01 | 0.02 | -0.03 | 1.980 | 0.061 | 2.71 | 10.7 |
| 4.5 | 4.08 | 3.45 | 6.99 | 0.17 | 0.14 | 0.12 | 0.33 | 0.37 | 5.61 | 0.03 | 0.20 | 0.61 | 2.249 | 0.468 | 21.33 | 16.1 |
| 4.6 | 4.04 | 3.35 | 1.97 | 0.11 | -0.01 | -0.37 | 0.38 | 0.39 | 3.49 | 0.03 | 0.14 | 0.27 | 1.810 | 0.392 | 18.29 | 12.9 |
| 4.7 | 4.47 | 3.67 | 2.00 | 0.09 | 0.03 | -0.29 | 0.43 | 0.23 | 1.39 | 0.00 | 0.12 | 0.10 | 1.848 | 0.185 | 8.83 | 10.0 |
| 4.8 | 4.37 | 3.70 | 2.54 | 0.21 | -0.25 | -0.30 | 1.33 | 0.75 | 1.12 | -0.08 | -0.09 | 0.21 | 1.901 | 0.280 | 13.63 | 10.5 |
| 4.9 | 4.15 | 4.13 | 3.49 | 0.01 | 0.19 | -0.03 | 1.13 | 0.29 | 0.61 | 0.16 | -0.11 | -0.09 | 1.988 | 0.170 | 8.45 | 11.3 |
| 5.0 | 3.33 | 3.17 | 2.91 | 0.37 | -0.10 | -0.35 | 0.95 | 0.78 | 1.15 | -0.05 | 0.15 | 0.24 | 1.791 | 0.269 | 13.61 | 9.0 |
| 5.1 | 5.09 | 4.08 | 4.05 | 0.32 | -0.14 | -0.32 | 1.40 | 0.73 | 1.30 | 0.26 | 0.04 | 0.10 | 2.116 | 0.271 | 13.99 | 13.4 |
| 5.2 | 3.92 | 4.15 | 4.26 | 0.11 | 0.11 | -0.16 | 2.17 | 0.79 | 2.25 | 0.17 | -0.04 | 0.10 | 2.070 | 0.419 | 22.09 | 14.0 |
| 5.3 | 3.64 | 4.35 | 3.01 | 0.10 | 0.13 | -0.39 | 1.64 | 0.96 | 2.41 | 0.09 | 0.21 | 0.10 | 1.961 | 0.426 | 22.89 | 12.9 |
| 5.4 | 3.31 | 4.39 | 2.56 | 0.09 | 0.03 | -0.21 | 2.10 | 1.40 | 2.70 | 0.17 | 0.26 | 0.08 | 1.926 | 0.536 | 29.35 | 13.6 |
| 5.5 | 3.44 | 5.01 | 3.57 | 0.12 | -0.09 | -0.74 | 1.62 | 2.67 | 2.25 | 0.12 | 0.26 | -0.20 | 2.070 | 0.526 | 29.33 | 14.5 |
| 5.6 | 3.00 | 3.31 | 1.12 | 0.02 | -0.27 | 0.16 | 1.37 | 2.37 | 2.10 | 0.29 | 0.07 | -0.40 | 1.678 | 0.580 | 32.93 | 11.9 |
| 5.7 | 3.61 | 3.30 | 2.13 | -0.02 | -0.22 | 0.15 | 1.85 | 2.37 | 1.58 | 0.16 | 0.07 | -0.20 | 1.816 | 0.533 | 30.78 | 11.6 |
| 5.8 | 3.92 | 3.75 | 2.84 | 0.03 | -0.23 | 0.41 | 1.58 | 1.66 | 1.25 | 0.05 | -0.06 | 0.14 | 1.912 | 0.392 | 23.05 | 11.3 |
| 5.9 | 3.40 | 3.46 | 2.22 | 0.30 | -0.08 | -0.27 | 2.65 | 2.32 | 1.94 | 0.07 | -0.02 | 0.30 | 1.848 | 0.623 | 37.25 | 13.1 |
| 6.0 | 2.75 | 3.45 | 2.32 | 0.32 | -0.08 | -0.33 | 2.28 | 2.73 | 1.43 | 0.42 | -0.14 | -0.19 | 1.789 | 0.600 | 36.50 | 11.8 |
| 6.1 | 3.06 | 3.14 | 2.41 | 0.32 | 0.10 | -0.13 | 2.21 | 2.82 | 1.61 | 0.81 | 0.17 | -0.09 | 1.803 | 0.615 | 38.00 | 12.2 |
| 6.2 | 2.85 | 2.42 | 2.30 | -0.56 | -0.18 | -0.08 | 2.48 | 3.09 | 1.51 | 0.58 | 0.03 | -0.10 | 1.730 | 0.683 | 42.92 | 13.0 |
| 6.3 | 2.53 | 2.57 | 2.65 | -0.22 | -0.17 | -0.14 | 1.81 | 1.99 | 1.23 | 0.23 | -0.14 | -0.12 | 1.682 | 0.499 | 31.84 | 9.7 |
| 6.4 | 2.55 | 2.06 | 2.23 | -0.21 | 0.02 | -0.03 | 1.96 | 2.60 | 1.76 | 0.26 | -0.09 | -0.06 | 1.641 | 0.642 | 41.65 | 11.3 |
| 6.5 | 2.59 | 1.59 | 2.12 | -0.34 | 0.03 | -0.04 | 1.46 | 1.51 | 1.09 | 0.17 | -0.06 | -0.06 | 1.516 | 0.446 | 29.40 | 7.6 |
| 6.6 | 2.70 | 2.18 | 2.47 | -0.27 | 0.00 | 0.06 | 2.54 | 1.88 | 1.64 | 0.25 | 0.11 | -0.14 | 1.677 | 0.602 | 40.29 | 11.0 |
| 6.7 | 2.37 | 2.44 | 2.59 | -0.32 | -0.10 | -0.06 | 1.85 | 1.35 | 1.13 | 0.16 | 0.05 | 0.00 | 1.631 | 0.442 | 30.00 | 8.6 |
| 6.8 | 2.34 | 2.42 | 2.58 | -0.33 | -0.05 | 0.02 | 1.66 | 1.77 | 1.42 | 0.10 | 0.01 | -0.13 | 1.640 | 0.493 | 33.99 | 9.2 |
| 6.9 | 2.50 | 2.45 | 2.71 | -0.33 | -0.28 | 0.14 | 1.67 | 1.65 | 1.37 | 0.11 | 0.00 | -0.04 | 1.665 | 0.469 | 32.82 | 9.2 |
| 7.0 | 2.36 | 2.22 | 2.65 | -0.31 | -0.11 | 0.01 | 1.70 | 2.15 | 1.53 | -0.01 | -0.18 | 0.22 | 1.646 | 0.544 | 38.60 | 9.9 |
| 7.1 | 2.65 | 2.29 | 2.83 | -0.36 | 0.00 | 0.03 | 1.39 | 1.68 | 1.70 | 0.04 | -0.26 | -0.05 | 1.679 | 0.475 | 34.16 | 9.4 |
| 7.2 | 2.53 | 1.97 | 2.11 | -0.39 | 0.02 | -0.03 | 1.90 | 2.09 | 2.21 | -0.07 | -0.23 | -0.03 | 1.616 | 0.639 | 46.63 | 11.0 |
| 7.3 | 2.68 | 2.05 | 2.31 | -0.15 | 0.09 | 0.03 | 1.68 | 1.55 | 1.54 | -0.18 | -0.12 | 0.08 | 1.609 | 0.495 | 36.60 | 8.7 |
| 7.4 | 2.67 | 2.21 | 2.43 | -0.20 | 0.11 | -0.11 | 2.10 | 1.68 | 1.71 | -0.02 | -0.04 | 0.16 | 1.655 | 0.553 | 41.45 | 10.0 |
| 7.5 | 2.18 | 2.18 | 2.25 | -0.31 | 0.14 | -0.16 | 1.78 | 1.38 | 1.52 | -0.08 | -0.06 | 0.00 | 1.566 | 0.498 | 37.83 | 8.4 |
| 7.6 | 2.31 | 2.50 | 2.50 | -0.30 | 0.16 | -0.10 | 1.71 | 1.74 | 1.83 | -0.22 | 0.11 | -0.04 | 1.649 | 0.534 | 41.10 | 9.6 |
| 7.7 | 2.68 | 2.43 | 2.39 | -0.19 | 0.19 | -0.05 | 1.65 | 1.96 | 2.03 | -0.20 | 0.09 | -0.10 | 1.678 | 0.561 | 43.75 | 10.3 |
| 7.8 | 2.82 | 2.06 | 2.20 | -0.17 | 0.07 | -0.12 | 1.83 | 1.62 | 1.69 | -0.16 | 0.25 | -0.09 | 1.625 | 0.528 | 41.71 | 9.3 |
| 7.9 | 2.62 | 2.21 | 2.28 | -0.24 | -0.11 | -0.01 | 2.16 | 1.68 | 1.89 | -0.14 | 0.30 | -0.04 | 1.645 | 0.581 | 46.49 | 10.2 |
| 8.0 | 2.40 | 2.29 | 2.15 | -0.11 | -0.34 | -0.12 | 2.51 | 2.00 | 1.98 | -0.45 | 0.25 | -0.04 | 1.646 | 0.657 | 53.27 | 11.5 |
| 8.1 | 2.27 | 2.22 | 1.94 | -0.12 | -0.27 | -0.15 | 2.43 | 1.98 | 2.33 | -0.17 | -0.21 | -0.10 | 1.620 | 0.694 | 56.97 | 11.8 |
| 8.2 | 2.22 | 2.20 | 1.89 | -0.12 | -0.11 | -0.10 | 2.01 | 1.76 | 1.53 | -0.28 | 0.03 | -0.18 | 1.557 | 0.567 | 47.13 | 9.2 |
| 8.3 | 1.96 | 2.01 | 1.79 | 0.11 | -0.15 | 0.08 | 2.31 | 1.96 | 1.95 | -0.12 | -0.12 | -0.26 | 1.540 | 0.674 | 56.71 | 10.8 |
| 8.4 | 2.32 | 2.18 | 2.07 | -0.09 | -0.20 | 0.06 | 2.22 | 1.87 | 1.75 | -0.16 | -0.14 | -0.17 | 1.599 | 0.609 | 51.82 | 10.2 |
| 8.5 | 1.89 | 1.96 | 1.81 | -0.12 | 0.03 | 0.16 | 2.47 | 1.90 | 1.75 | -0.19 | -0.12 | -0.26 | 1.527 | 0.668 | 57.53 | 10.7 |
| 8.6 | 2.02 | 2.05 | 2.20 | 0.01 | -0.26 | 0.20 | 2.69 | 1.98 | 1.82 | -0.36 | -0.15 | 0.01 | 1.596 | 0.677 | 59.03 | 11.3 |
| 8.7 | 1.23 | 2.03 | 1.87 | 0.00 | -0.10 | 0.28 | 2.19 | 1.90 | 1.89 | -0.23 | -0.27 | -0.22 | 1.473 | 0.677 | 59.71 | 10.7 |
| 8.8 | 1.38 | 1.80 | 1.54 | 0.09 | 0.11 | 0.33 | 2.14 | 2.20 | 1.79 | -0.33 | -0.30 | 0.10 | 1.441 | 0.709 | 63.28 | 10.9 |
| 8.9 | 1.43 | 1.64 | 1.80 | 0.28 | 0.08 | 0.11 | 1.90 | 1.96 | 1.71 | -0.24 | -0.14 | 0.20 | 1.431 | 0.649 | 58.52 | 9.8 |
| 9.0 | 1.50 | 1.58 | 1.69 | 0.22 | 0.18 | 0.12 | 1.63 | 1.77 | 1.70 | -0.06 | -0.07 | 0.04 | 1.400 | 0.607 | 55.40 | 8.8 |
| 9.1 | 1.68 | 1.70 | 1.71 | 0.05 | -0.03 | 0.13 | 2.02 | 1.98 | 1.76 | -0.17 | 0.02 | 0.14 | 1.459 | 0.657 | 60.61 | 9.9 |
| 9.2 | 1.42 | 1.46 | 1.62 | 0.28 | 0.05 | 0.12 | 1.68 | 1.76 | 1.56 | -0.15 | -0.12 | 0.25 | 1.368 | 0.609 | 56.79 | 8.6 |
| 9.3 | 1.60 | 1.55 | 1.67 | 0.24 | 0.12 | -0.03 | 1.91 | 1.94 | 1.62 | -0.04 | -0.15 | 0.29 | 1.422 | 0.641 | 60.42 | 9.5 |
| 9.4 | 1.51 | 1.34 | 1.74 | 0.30 | 0.11 | -0.08 | 1.74 | 1.74 | 1.49 | 0.04 | -0.04 | 0.16 | 1.375 | 0.601 | 57.31 | 8.7 |
| 9.5 | 1.48 | 1.41 | 1.64 | 0.25 | 0.11 | -0.10 | 1.92 | 1.54 | 1.58 | 0.12 | -0.07 | 0.08 | 1.372 | 0.612 | 58.89 | 8.6 |
| 9.6 | 1.44 | 1.49 | 1.87 | 0.19 | 0.13 | -0.09 | 1.74 | 1.55 | 1.58 | 0.23 | 0.00 | 0.15 | 1.394 | 0.583 | 56.72 | 8.3 |
| 9.7 | 1.38 | 1.41 | 1.52 | 0.05 | 0.11 | -0.12 | 1.54 | 1.40 | 1.63 | 0.20 | 0.02 | 0.04 | 1.328 | 0.573 | 56.35 | 7.6 |
| 9.8 | 1.54 | 1.63 | 1.65 | 0.02 | 0.02 | -0.11 | 1.61 | 1.41 | 1.46 | 0.14 | -0.01 | 0.01 | 1.378 | 0.541 | 53.77 | 7.4 |
| 9.9 | 1.49 | 1.62 | 1.75 | 0.02 | 0.10 | 0.00 | 1.71 | 1.43 | 1.41 | 0.10 | -0.04 | -0.04 | 1.386 | 0.548 | 54.94 | 7.6 |
| 10.0 | 1.39 | 1.63 | 1.67 | -0.05 | 0.12 | -0.03 | 1.70 | 1.54 | 1.68 | 0.15 | -0.03 | 0.13 | 1.384 | 0.593 | 60.12 | 8.4 |
| 10.1 | 1.40 | 1.63 | 1.69 | 0.02 | 0.08 | -0.09 | 1.59 | 1.54 | 1.52 | 0.11 | 0.06 | 0.00 | 1.375 | 0.563 | 57.62 | 7.7 |
| 10.2 | 1.43 | 1.58 | 1.67 | -0.07 | 0.03 | 0.00 | 1.60 | 1.49 | 1.55 | 0.07 | -0.03 | 0.03 | 1.371 | 0.565 | 58.40 | 7.7 |
| 10.3 | 1.29 | 1.57 | 1.62 | -0.03 | 0.12 | -0.10 | 1.53 | 1.51 | 1.51 | 0.10 | -0.02 | 0.04 | 1.346 | 0.563 | 58.78 | 7.6 |
| 10.4 | 1.44 | 1.64 | 1.72 | -0.07 | 0.14 | -0.08 | 1.49 | 1.47 | 1.55 | 0.11 | 0.09 | 0.01 | 1.377 | 0.546 | 57.52 | 7.4 |
| 10.5 | 1.51 | 1.57 | 1.62 | -0.13 | 0.01 | -0.08 | 1.41 | 1.47 | 1.48 | 0.07 | 0.14 | 0.01 | 1.361 | 0.533 | 56.77 | 7.1 |
| 10.6 | 1.56 | 1.64 | 1.75 | -0.12 | 0.06 | -0.10 | 1.51 | 1.58 | 1.53 | 0.03 | 0.03 | 0.00 | 1.398 | 0.552 | 59.32 | 7.7 |
| 10.7 | 1.47 | 1.53 | 1.62 | -0.10 | 0.01 | -0.10 | 1.56 | 1.47 | 1.48 | 0.01 | 0.10 | -0.04 | 1.359 | 0.552 | 59.89 | 7.4 |
| 10.8 | 1.48 | 1.64 | 1.67 | -0.08 | -0.03 | -0.07 | 1.49 | 1.45 | 1.47 | -0.07 | 0.05 | -0.09 | 1.372 | 0.535 | 58.61 | 7.2 |
| 10.9 | 1.39 | 1.58 | 1.66 | -0.09 | -0.01 | -0.01 | 1.48 | 1.55 | 1.49 | 0.01 | -0.01 | -0.04 | 1.360 | 0.555 | 61.35 | 7.5 |
| 11.0 | 1.34 | 1.41 | 1.65 | -0.04 | 0.00 | -0.05 | 1.48 | 1.56 | 1.50 | -0.01 | -0.01 | -0.06 | 1.337 | 0.565 | 63.02 | 7.5 |
| 11.1 | 1.39 | 1.45 | 1.73 | -0.08 | 0.07 | -0.01 | 1.45 | 1.52 | 1.62 | -0.04 | -0.02 | -0.05 | 1.357 | 0.563 | 63.39 | 7.6 |
| 11.2 | 1.45 | 1.46 | 1.56 | -0.09 | 0.09 | -0.01 | 1.44 | 1.41 | 1.64 | -0.04 | 0.06 | -0.08 | 1.341 | 0.557 | 63.19 | 7.4 |
| 11.3 | 1.44 | 1.48 | 1.50 | -0.06 | 0.01 | 0.03 | 1.45 | 1.56 | 1.58 | -0.01 | 0.05 | -0.09 | 1.341 | 0.571 | 65.40 | 7.6 |
| 11.4 | 1.66 | 1.54 | 1.71 | -0.16 | 0.06 | -0.01 | 1.43 | 1.46 | 1.60 | -0.08 | 0.06 | -0.07 | 1.388 | 0.539 | 62.28 | 7.4 |
| 11.5 | 1.50 | 1.43 | 1.63 | -0.07 | 0.05 | 0.03 | 1.44 | 1.47 | 1.54 | -0.08 | 0.09 | -0.01 | 1.349 | 0.549 | 63.97 | 7.3 |
| 11.6 | 1.56 | 1.44 | 1.52 | -0.06 | -0.03 | 0.02 | 1.51 | 1.45 | 1.70 | -0.13 | 0.09 | -0.11 | 1.355 | 0.572 | 67.29 | 7.7 |
| 11.7 | 1.42 | 1.43 | 1.47 | -0.02 | -0.03 | 0.10 | 1.62 | 1.28 | 1.50 | -0.12 | 0.13 | -0.06 | 1.321 | 0.554 | 65.73 | 7.2 |
| 11.8 | 1.28 | 1.45 | 1.47 | 0.04 | -0.10 | 0.12 | 1.57 | 1.35 | 1.65 | -0.15 | 0.09 | 0.02 | 1.317 | 0.579 | 69.28 | 7.7 |
| 11.9 | 1.47 | 1.73 | 1.59 | 0.01 | -0.06 | 0.05 | 1.45 | 1.38 | 1.56 | -0.06 | 0.01 | 0.02 | 1.371 | 0.535 | 64.47 | 7.2 |
| 12.0 | 1.34 | 1.51 | 1.42 | -0.04 | -0.06 | 0.04 | 1.56 | 1.57 | 1.75 | -0.10 | 0.05 | 0.02 | 1.339 | 0.608 | 73.93 | 8.3 |
| 12.1 | 1.39 | 1.51 | 1.49 | 0.00 | -0.06 | 0.04 | 1.49 | 1.51 | 1.60 | -0.12 | 0.04 | 0.00 | 1.339 | 0.573 | 70.24 | 7.6 |
| 12.2 | 1.35 | 1.49 | 1.43 | 0.06 | -0.07 | 0.08 | 1.41 | 1.43 | 1.57 | -0.10 | -0.05 | 0.07 | 1.317 | 0.559 | 69.09 | 7.3 |
| 12.3 | 1.36 | 1.53 | 1.33 | 0.02 | -0.04 | -0.01 | 1.46 | 1.42 | 1.60 | -0.05 | -0.05 | 0.08 | 1.315 | 0.568 | 70.78 | 7.5 |
| 12.4 | 1.27 | 1.49 | 1.32 | 0.01 | 0.04 | 0.00 | 1.48 | 1.66 | 1.47 | -0.09 | -0.08 | -0.01 | 1.306 | 0.587 | 73.83 | 7.8 |
| 12.5 | 1.21 | 1.31 | 1.41 | 0.06 | 0.08 | -0.01 | 1.54 | 1.61 | 1.55 | -0.08 | 0.04 | 0.01 | 1.295 | 0.605 | 76.65 | 8.1 |
| 12.6 | 1.27 | 1.25 | 1.39 | 0.03 | 0.02 | -0.03 | 1.42 | 1.53 | 1.64 | -0.06 | 0.08 | 0.04 | 1.288 | 0.595 | 75.94 | 7.8 |
| 12.7 | 1.38 | 1.43 | 1.38 | 0.00 | 0.00 | -0.01 | 1.40 | 1.52 | 1.61 | -0.16 | 0.11 | -0.06 | 1.314 | 0.574 | 73.82 | 7.5 |
| 12.8 | 1.34 | 1.29 | 1.27 | 0.16 | -0.12 | 0.08 | 1.45 | 1.49 | 1.53 | -0.09 | 0.06 | 0.02 | 1.280 | 0.582 | 75.57 | 7.7 |
| 12.9 | 1.30 | 1.31 | 1.41 | 0.08 | -0.01 | 0.03 | 1.44 | 1.42 | 1.44 | -0.07 | -0.02 | 0.02 | 1.285 | 0.558 | 72.96 | 7.1 |
| 13.0 | 1.33 | 1.32 | 1.35 | 0.10 | -0.05 | 0.03 | 1.54 | 1.49 | 1.68 | -0.03 | 0.08 | 0.04 | 1.302 | 0.603 | 79.48 | 8.1 |
| 13.1 | 1.23 | 1.30 | 1.24 | 0.07 | -0.12 | 0.06 | 1.55 | 1.56 | 1.63 | -0.06 | 0.01 | 0.05 | 1.280 | 0.616 | 81.76 | 8.3 |
| 13.2 | 1.20 | 1.31 | 1.20 | 0.09 | -0.06 | 0.08 | 1.45 | 1.42 | 1.55 | -0.04 | -0.05 | 0.06 | 1.257 | 0.586 | 78.34 | 7.6 |
| 13.3 | 1.14 | 1.21 | 1.17 | 0.11 | -0.08 | 0.00 | 1.43 | 1.40 | 1.45 | -0.05 | -0.05 | 0.04 | 1.230 | 0.579 | 78.12 | 7.4 |
| 13.4 | 1.25 | 1.33 | 1.26 | 0.11 | -0.02 | 0.03 | 1.41 | 1.43 | 1.49 | -0.02 | -0.06 | 0.01 | 1.267 | 0.570 | 77.42 | 7.3 |
| 13.5 | 1.19 | 1.29 | 1.21 | 0.11 | -0.06 | 0.06 | 1.50 | 1.43 | 1.47 | 0.00 | -0.03 | 0.05 | 1.254 | 0.585 | 80.08 | 7.6 |
| 13.6 | 1.23 | 1.35 | 1.30 | 0.08 | -0.05 | 0.05 | 1.39 | 1.37 | 1.49 | 0.06 | -0.11 | 0.08 | 1.268 | 0.559 | 77.03 | 7.1 |
| 13.7 | 1.19 | 1.33 | 1.27 | 0.07 | 0.04 | 0.01 | 1.32 | 1.47 | 1.47 | 0.02 | -0.06 | 0.06 | 1.258 | 0.565 | 78.38 | 7.1 |
| 13.8 | 1.25 | 1.30 | 1.17 | 0.07 | 0.01 | 0.09 | 1.38 | 1.52 | 1.55 | 0.02 | -0.02 | 0.03 | 1.260 | 0.588 | 82.26 | 7.6 |
| 14.0 | 1.23 | 1.22 | 1.23 | 0.10 | 0.04 | 0.04 | 1.52 | 1.51 | 1.55 | 0.06 | 0.00 | 0.12 | 1.261 | 0.606 | 85.96 | 7.9 |
| 14.5 | 1.11 | 1.16 | 1.10 | 0.08 | 0.02 | 0.01 | 1.47 | 1.45 | 1.44 | 0.04 | -0.03 | 0.06 | 1.215 | 0.597 | 87.76 | 7.7 |
| 15.0 | 0.94 | 1.10 | 1.08 | 0.02 | 0.00 | -0.08 | 1.32 | 1.35 | 1.54 | 0.00 | 0.04 | 0.05 | 1.181 | 0.595 | 90.46 | 7.6 |
| 15.5 | 1.03 | 1.07 | 0.92 | 0.00 | 0.00 | -0.13 | 1.24 | 1.34 | 1.40 | -0.01 | 0.02 | -0.04 | 1.156 | 0.575 | 90.26 | 7.2 |
| 16.0 | 1.10 | 1.01 | 0.98 | 0.02 | 0.02 | -0.08 | 1.22 | 1.40 | 1.35 | 0.06 | 0.04 | 0.03 | 1.164 | 0.569 | 92.31 | 7.0 |
| 16.5 | 1.05 | 0.90 | 0.84 | 0.03 | 0.01 | -0.06 | 1.27 | 1.43 | 1.33 | -0.02 | 0.04 | 0.00 | 1.133 | 0.593 | 99.15 | 7.6 |
| 17.0 | 0.98 | 0.91 | 0.86 | 0.03 | -0.01 | -0.05 | 1.24 | 1.29 | 1.29 | 0.04 | -0.01 | -0.01 | 1.114 | 0.570 | 98.17 | 7.1 |
| 17.5 | 0.99 | 0.96 | 0.75 | -0.02 | -0.05 | -0.08 | 1.26 | 1.31 | 1.22 | 0.03 | 0.01 | 0.00 | 1.107 | 0.571 | 101.25 | 7.2 |
| 18.0 | 0.89 | 0.84 | 0.83 | -0.04 | -0.06 | -0.02 | 1.35 | 1.32 | 1.19 | 0.06 | -0.01 | -0.03 | 1.094 | 0.587 | 107.07 | 7.5 |
| 18.5 | 0.79 | 0.77 | 0.74 | 0.05 | -0.01 | -0.02 | 1.32 | 1.29 | 1.21 | 0.00 | -0.03 | -0.04 | 1.061 | 0.599 | 112.35 | 7.9 |
| 19.0 | 0.75 | 0.69 | 0.74 | -0.01 | 0.02 | 0.02 | 1.28 | 1.30 | 1.22 | 0.02 | -0.04 | -0.06 | 1.046 | 0.605 | 116.54 | 8.1 |
| 19.5 | 0.63 | 0.61 | 0.65 | -0.01 | 0.04 | -0.01 | 1.27 | 1.25 | 1.21 | 0.05 | 0.02 | -0.07 | 1.006 | 0.618 | 122.07 | 8.7 |
| 20.0 | 0.56 | 0.51 | 0.64 | -0.07 | 0.03 | 0.06 | 1.23 | 1.17 | 1.13 | -0.01 | 0.00 | -0.06 | 0.968 | 0.607 | 123.10 | 8.8 |
| 20.5 | 0.51 | 0.50 | 0.56 | -0.02 | 0.01 | 0.05 | 1.15 | 1.11 | 1.19 | -0.03 | -0.03 | 0.02 | 0.944 | 0.607 | 126.14 | 9.0 |
| 21.0 | 0.47 | 0.48 | 0.47 | -0.02 | 0.00 | 0.00 | 1.08 | 1.06 | 1.08 | 0.00 | -0.02 | 0.00 | 0.908 | 0.593 | 126.14 | 9.0 |
| 21.5 | 0.40 | 0.49 | 0.41 | 0.04 | 0.00 | 0.02 | 1.04 | 1.01 | 1.04 | -0.03 | -0.02 | 0.03 | 0.880 | 0.584 | 127.33 | 9.2 |
| 22.0 | 0.44 | 0.40 | 0.37 | -0.02 | -0.01 | 0.00 | 0.94 | 0.97 | 1.00 | -0.01 | 0.00 | -0.01 | 0.852 | 0.568 | 126.64 | 9.2 |
| 22.5 | 0.37 | 0.34 | 0.36 | -0.03 | 0.02 | 0.00 | 0.90 | 0.92 | 0.86 | 0.00 | -0.01 | 0.00 | 0.813 | 0.550 | 125.42 | 9.4 |
| 23.0 | 0.38 | 0.33 | 0.34 | -0.02 | 0.01 | 0.01 | 0.81 | 0.77 | 0.79 | 0.00 | 0.01 | 0.01 | 0.779 | 0.508 | 118.44 | 9.0 |
| 23.5 | 0.36 | 0.35 | 0.34 | 0.00 | 0.00 | -0.01 | 0.76 | 0.74 | 0.71 | -0.05 | -0.02 | 0.00 | 0.765 | 0.483 | 115.00 | 8.6 |
| 24.0 | 0.38 | 0.37 | 0.35 | 0.02 | 0.01 | 0.01 | 0.71 | 0.68 | 0.65 | -0.01 | 0.02 | 0.00 | 0.753 | 0.451 | 109.67 | 8.1 |
| 24.5 | 0.40 | 0.42 | 0.41 | 0.01 | 0.00 | -0.01 | 0.64 | 0.61 | 0.62 | 0.01 | 0.02 | 0.01 | 0.761 | 0.410 | 101.91 | 6.9 |
| 25.0 | 0.42 | 0.42 | 0.45 | 0.01 | 0.00 | 0.00 | 0.64 | 0.60 | 0.62 | 0.00 | -0.01 | -0.02 | 0.771 | 0.401 | 101.59 | 6.5 |

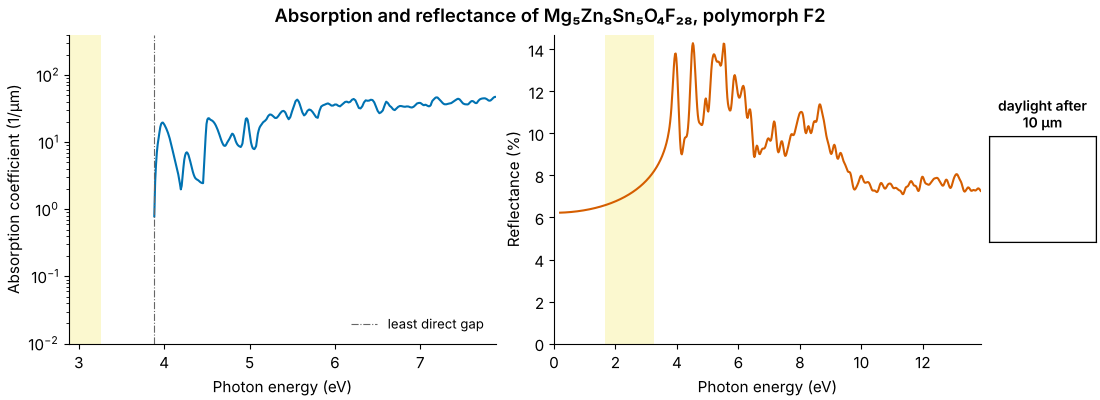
The absorption coefficient of the mean permittivity (left), and the reflectance face on as a mean over polarisations, smoothed by 0.05 eV (middle), moved up by 0.69 eV to HSE06's gap. Yellow marks the visible range. The square is the colour of daylight after 10 µm of the crystal, with no loss to reflection.

Daylight that has passed 10 µm of the crystal has the CIELAB coordinates L* 100, a* 0, b* 0, which is colourless. With no shift it has L* 100, a* 0, b* 0, which is colourless. Daylight and the eye are the CIE's standards, D65 and the observer of 1931. Excitons, which are left out, absorb below the gap, and so could colour it.

These are the most prominent peaks of the mean ε₂ between bands below 14 eV, after smoothing by 0.1 eV. The shares are those of the transitions within 0.25 eV of each, by the shells on which they start and end.

| Energy (eV) | ε₂ | Largest shares |
| --- | --- | --- |
| 4.00 | 1.00 | O p → Sn p 18%, Sn s → Sn p 12% and Sn p → Sn p 9% |
| 4.58 | 1.20 | O p → Sn p 15%, Sn s → Sn p 12% and F p → Sn p 9% |
| 5.54 | 2.08 | O p → Sn p 12%, F p → Sn p 11% and Sn s → Sn p 10% |
| 6.10 | 2.15 | O p → Sn p 12%, F p → Sn p 11% and Sn s → Sn p 8% |
| 8.64 | 2.08 | F p → Sn p 19%, F p → F p 8% and Zn d → Sn p 8% |

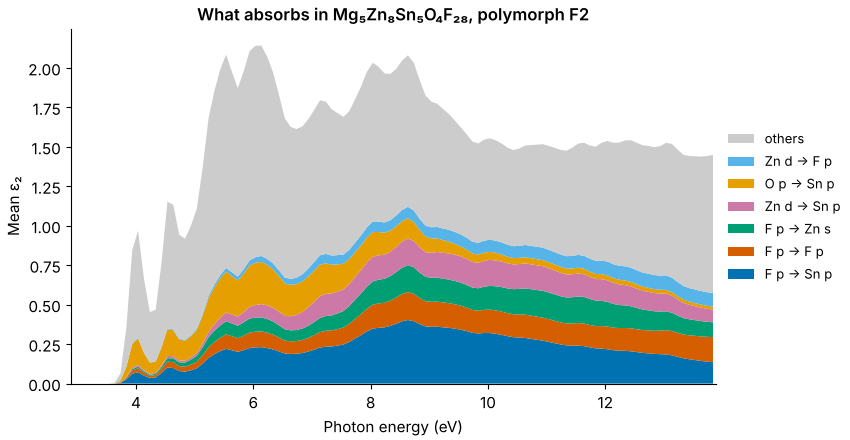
The mean ε₂, moved up by 0.69 eV to HSE06's gap, smoothed by 0.1 eV and split by the shells on which its transitions start and end. The shares are those at the coarser mesh's points, by the states' weights in the atoms' spheres.

#### Energy loss and films

A fast electron loses energy in proportion to −Im(1/ε), which peaks at a plasmon, where ε₁ passes through zero. A peak at which ε₁ stays far from zero comes from transitions between bands, and the main plasmon can lie above the range shown. Local fields, which are left out, move such peaks, and transitions above 30 eV count here only by their static part. The curve is highest near the end of its range, and isn't reliable there, since local fields can damp such a rise strongly and the calculated bands are running out.

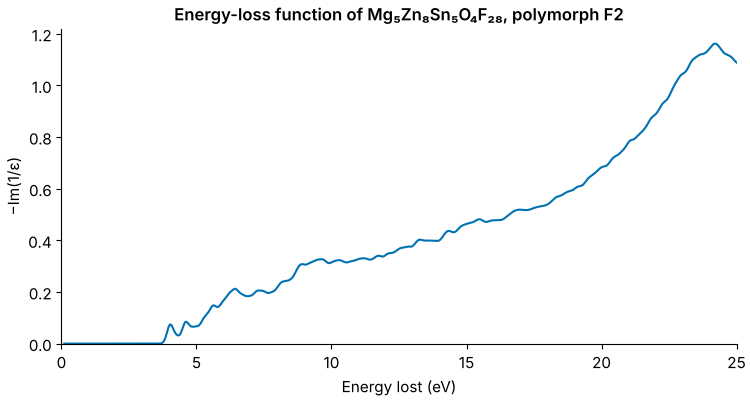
The loss function of the mean permittivity, as fast electrons would see it at small angles, moved up by 0.69 eV to HSE06's gap, smoothed by 0.1 eV.

A free-standing film of thickness d passes the share |(1 − r²) e^(iδ) / (1 − r² e^(2iδ))|² of the light, with r = (√ε − 1)/(√ε + 1) and δ = 2π √ε d/λ. The table gives it in %, for the mean permittivity.

| Wavelength (nm) | 50 nm | 200 nm | 1000 nm |
| --- | --- | --- | --- |
| 193 | 11.1 | 0.0 | 0.0 |
| 248 | 43.5 | 5.4 | 0.0 |
| 355 | 70.2 | 97.4 | 72.0 |
| 405 | 73.7 | 85.0 | 87.3 |
| 486 | 78.7 | 75.9 | 94.6 |
| 589 | 83.6 | 93.2 | 90.2 |
| 656 | 86.0 | 99.6 | 91.9 |
| 1064 | 93.8 | 80.3 | 94.2 |
| 1550 | 96.9 | 78.5 | 94.1 |
| 2500 | 98.8 | 86.4 | 82.4 |

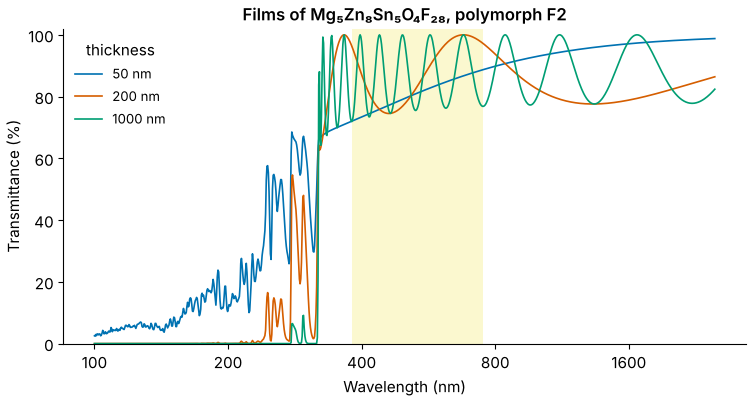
The transmittance of free-standing films of fine grains, with their interference fringes, moved up by 0.69 eV to HSE06's gap. Yellow marks the visible range.

#### Refractive index

Under the gap the principal indices are the roots of the tensor's eigenvalues, and the birefringence is the greatest less the least. The lattice's part, which lowers the index in the infrared, is left out.

| Wavelength (nm) | Least | Middle | Greatest | Mean | Birefringence |
| --- | --- | --- | --- | --- | --- |
| 355 | 1.777 | 1.786 | 1.971 | 1.845 | 0.194 |
| 405 | 1.732 | 1.744 | 1.858 | 1.778 | 0.126 |
| 486 | 1.698 | 1.710 | 1.792 | 1.733 | 0.095 |
| 589 | 1.677 | 1.689 | 1.758 | 1.708 | 0.081 |
| 656 | 1.669 | 1.681 | 1.745 | 1.699 | 0.076 |
| 1064 | 1.651 | 1.662 | 1.717 | 1.677 | 0.066 |
| 1550 | 1.645 | 1.657 | 1.709 | 1.670 | 0.063 |
| 2500 | 1.642 | 1.654 | 1.704 | 1.667 | 0.062 |
| 5000 | 1.641 | 1.652 | 1.702 | 1.665 | 0.061 |

The Abbe number is (n₅₈₉ − 1)/(n₄₈₆ − n₆₅₆) = 0.7079/0.03478 = 20. Infrared phonons and excitons, which are missing, would both lower it.

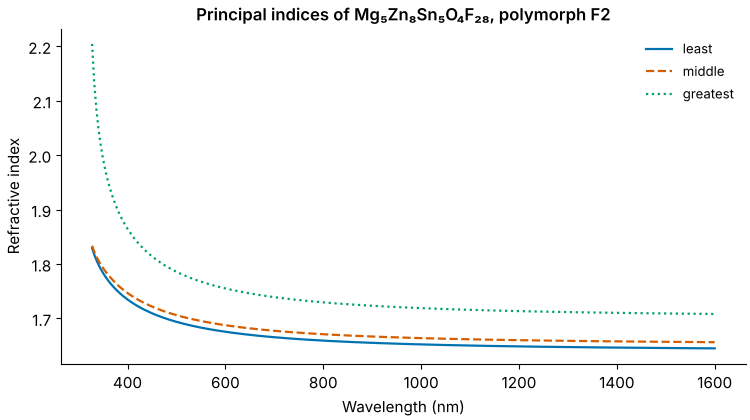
The three principal refractive indices where the crystal doesn't absorb by direct transitions, moved up by 0.69 eV to HSE06's gap. The lattice's part is left out.

Up to 2.91 eV the mean permittivity fits Sellmeier's form n² = 1.9733 + 0.7989 λ²/(λ² − 0.05358), with λ in µm, and misses by 3.3e-04 as a root mean square. From it come the group index, n − λ dn/dλ, and the dispersion of the group velocity, λ³/(2πc²) d²n/dλ². The lattice's part, which turns the dispersion negative in the infrared, is left out.

| Wavelength (nm) | Index | Group index | Dispersion (fs²/mm) |
| --- | --- | --- | --- |
| 486 | 1.734 | 1.909 | 613 |
| 589 | 1.708 | 1.809 | 387 |
| 656 | 1.699 | 1.775 | 313 |
| 1064 | 1.677 | 1.702 | 149 |
| 1550 | 1.670 | 1.682 | 94 |
| 2500 | 1.667 | 1.671 | 56 |

#### Excitons

The gap is indirect, so this is the exciton between the two band edges, and not the one that light makes directly. The band structure's run gave the edges' curvatures along x, y and z, as inverse masses in units of the free electron's: 0.105, 0.031, 0.021 for holes and 1.013, 0.635, 0.793 for electrons. Their means are 0.052 and 0.814, so the reduced mass is μ = 1/(0.052 + 0.814) = 1.155. With the electronic permittivity ε = 2.77, the hydrogen model binds an exciton by 13.606 eV × μ/ε² = 2045 meV, at a radius of 0.529 Å × ε/μ = 1.3 Å. That radius is under 8 Å, the least at which the model is trusted here, so the number only says that the exciton is tightly bound.

#### As a solar absorber

A film of thickness d with a mirror behind it absorbs the share 1 − exp(−2αd) of each energy in the standard spectrum AM1.5G (ASTM G173, 1000 W/m²), which gives its short-circuit current J. Its dark current is taken as the emission of a perfect absorber with its gap of 3.8806 eV, without spin–orbit coupling, at 300 K: J₀ = 2πq (kT)³ (x² + 2x + 2) exp(−x)/(h³c²) = 4.02e-59 mA/cm², with q the electron's charge and x the gap over kT. So a weak edge lowers the current, and isn't allowed to raise the open-circuit voltage, V = kT ln(J/J₀ + 1)/q. The efficiency is the greatest power on the diode's curve, J × V × the fill factor, over the sunlight's. All the sunlight above the gap would give 0.0 mA/cm² and 0.1%, which is Shockley and Queisser's limit. Defects, reflection and transport are left out.

| Thickness (nm) | J (mA/cm²) | Share of the light above the gap (%) | V (V) | Fill factor | Efficiency (%) |
| --- | --- | --- | --- | --- | --- |
| 50 | 0.02 | 57 | 3.376 | 0.955 | 0.1 |
| 100 | 0.03 | 75 | 3.383 | 0.955 | 0.1 |
| 200 | 0.03 | 86 | 3.386 | 0.955 | 0.1 |
| 500 | 0.03 | 93 | 3.388 | 0.955 | 0.1 |
| 1000 | 0.03 | 95 | 3.389 | 0.955 | 0.1 |
| 2000 | 0.03 | 96 | 3.389 | 0.955 | 0.1 |
| 5000 | 0.03 | 96 | 3.389 | 0.955 | 0.1 |

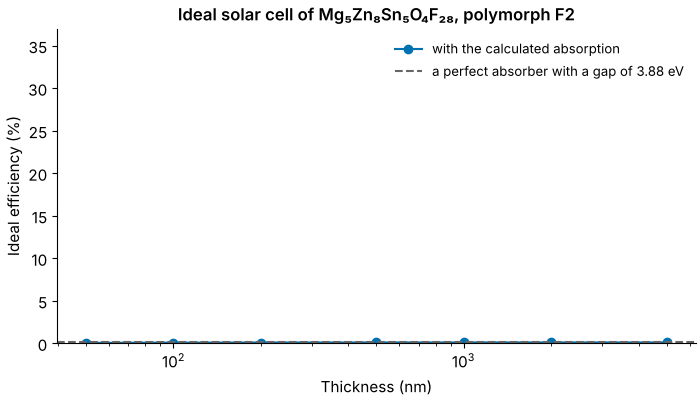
An ideal solar cell's efficiency against the film's thickness, with two passes of the light and a perfect absorber's dark current.

#### Error bars

Each value was found again from the coarser mesh's spectrum, and with the gap raised by its own error bar. Its error bar is the root of the sum of the two changes' squares. That covers the sampling of the Brillouin zone alone, and not along a₃, where both meshes have the same count. The last column has each value with r²SCAN+rVV10's own gap, and so shows how much it hangs on the functional. Neither covers excitons, local fields or the lattice's motion.

|  | Finer mesh | Coarser mesh | Gap raised by its error bar | ± | With no shift |
| --- | --- | --- | --- | --- | --- |
| Mean electronic permittivity after the shift | 2.772 | 2.774 | 2.757 | 0.015 | 2.925 |
| Least principal permittivity | 2.691 | 2.692 | 2.678 | 0.013 | 2.829 |
| Greatest principal permittivity | 2.896 | 2.901 | 2.879 | 0.018 | 3.075 |
| Mean index at 589 nm | 1.7079 | 1.7086 | 1.7018 | 0.0061 | 1.7754 |
| Birefringence at 589 nm without local fields | 0.0805 | 0.0823 | 0.0785 | 0.0027 | 0.1094 |
| Abbe number | 20.4 | 20.3 | 21.2 | 0.8 | 12.7 |
| Energy at which absorption first reaches 1 per µm (eV) | 3.886 | 3.906 | 3.961 | 0.078 | 3.203 |
| Absorption 0.5 eV above the least direct gap (1/µm) | 2.78 | 2.44 | 2.83 | 0.34 | 2.33 |
| Absorption 1 eV above the least direct gap (1/µm) | 8.62 | 14.18 | 8.73 | 5.56 | 7.33 |
| Ideal solar efficiency of a 500 nm film (%) | 0.11 | 0.09 | 0.04 | 0.08 | 2.71 |
| Ideal solar efficiency of a 2 µm film (%) | 0.11 | 0.09 | 0.04 | 0.08 | 2.82 |
| Solar limit of a perfect absorber with the same gap (%) | 0.12 | 0.12 | 0.04 | 0.08 | 2.85 |
| Reflectance at 589 nm (%) | 6.84 | 6.85 | 6.75 | 0.09 | 7.81 |

The error bar of HSE06's gaps is the 0.0737 eV between its two meshes, and covers the mesh alone.

#### Limits

The shift rests on HSE06. Another hybrid can give another gap, which the error bars don't cover.

The exciton's radius is too small for the hydrogen model, so its binding is only a rough size.

Local fields differ between the axes, so they can change the birefringence by far more than its error bar here. A self-consistent response to a field includes them, and this spectrum doesn't.



Further known sources of error: the limited number of empty bands.

## Carrier masses of Mg5Zn8Sn5O4F28 (F2)

The bands are VASP's, in r²SCAN, with a Hubbard U where the polymorph has one.

The values are those of state F2-1, which stands for the polymorph.

### The bands

The cell, in Å, is the one relaxed in r²SCAN+rVV10, with 50 atoms. Tensors below are in its Cartesian frame, directions in square brackets are the nearest short multiples of its vectors, within 8°, and k-points are fractions of its reciprocal vectors.

```
    6.4615     0.0002    -0.0008
    0.9163     9.9743    -0.0026
    0.0433     3.4045     9.8457
```

The density was found in r²SCAN without spin–orbit coupling, in VASP, with plane waves to 500 eV on a 4×3×3 mesh. rVV10, which serves the forces, is left out.

VASP printed these iterations, with the energy, its change and the residuals:

```
       N       E                     dE             d eps       ncg     rms          rms(c)
DAV:   1    -0.461825411869E+03   -0.46183E+03   -0.65239E+00 15536   0.317E+01    0.232E+00
DAV:   2    -0.461855632887E+03   -0.30221E-01   -0.22105E+00 13376   0.297E+01    0.132E+00
DAV:   3    -0.461952220463E+03   -0.96588E-01   -0.14708E+00 14896   0.154E+01    0.934E-01
DAV:   4    -0.462045104333E+03   -0.92884E-01   -0.10001E+00 17552   0.785E+00    0.754E-01
DAV:   5    -0.462055984707E+03   -0.10880E-01   -0.12539E-01 18496   0.288E+00    0.482E-01
DAV:   6    -0.462055982203E+03    0.25038E-05   -0.29070E-02 16464   0.188E+00    0.106E-01
DAV:   7    -0.462056716832E+03   -0.73463E-03   -0.50970E-03 13064   0.149E+00    0.878E-02
DAV:   8    -0.462056616543E+03    0.10029E-03   -0.35038E-03 12200   0.504E-01    0.420E-02
DAV:   9    -0.462056670795E+03   -0.54253E-04   -0.20858E-03 13104   0.379E-01    0.381E-02
DAV:  10    -0.462056505202E+03    0.16559E-03   -0.20048E-04  7648   0.297E-01    0.185E-02
DAV:  11    -0.462056371336E+03    0.13387E-03   -0.12367E-04  7048   0.190E-01    0.429E-03
DAV:  12    -0.462056362173E+03    0.91635E-05   -0.14867E-04  6784   0.143E-01    0.764E-03
DAV:  13    -0.462056369771E+03   -0.75982E-05   -0.70242E-05  6640   0.131E-01
   1 F= -.46205637E+03 E0= -.46205637E+03  d E =-.591687E-23
```

Transport needs the bands' slopes within a few kT of each edge, which a uniform mesh smooths over where a valley is narrow. So the levels were found on a 6×6×4 mesh, and its spacing was then halved, up to three times, wherever a band bends sharply near an edge. That gave 83 distinct k-points, 76 of them on the uniform mesh. 3 valence and 6 conduction bands come within 1.2 eV of the edges, and BoltzTraP2 fitted each by a Fourier series that reaches 104 Å in real space. The density, the levels and the fit took 7348 s on 16 CPUs (AMD EPYC).

These are the levels in eV that VASP returned at those k-points, beginning with the nearest to either edge. V1 is the highest valence level and C1 the lowest conduction level.

| k | V3 | V2 | V1 | C1 | C2 | C3 |
| --- | --- | --- | --- | --- | --- | --- |
| (0.5, 0.5, 0) | 1.8632 | 2.0599 | 2.6920 | 5.8918 | 6.3450 | 6.6238 |
| (0.5, 0, 0) | 1.8530 | 2.0562 | 2.6965 | 6.0733 | 6.2820 | 6.6479 |
| (0.5, 0.167, 0) | 1.8555 | 2.0570 | 2.6954 | 6.0195 | 6.2904 | 6.6599 |
| (0.5, 0, 0.25) | 1.8254 | 2.0847 | 2.6944 | 6.1138 | 6.1433 | 6.5442 |
| (0.5, 0.167, 0.25) | 1.8299 | 2.0831 | 2.6933 | 6.1012 | 6.1656 | 6.5175 |
| (0.5, 0.167, −0.25) | 1.8272 | 2.0862 | 2.6933 | 6.0520 | 6.1323 | 6.5582 |
| (0.5, 0.333, 0) | 1.8606 | 2.0589 | 2.6932 | 5.9303 | 6.3210 | 6.6475 |
| (0.5, 0, 0.375) | 1.8083 | 2.1022 | 2.6928 | 6.0108 | 6.2120 | 6.4982 |
| (0.5, 0.083, −0.375) | 1.8087 | 2.1026 | 2.6925 | 6.0095 | 6.1808 | 6.5146 |
| (0.5, 0, 0.5) | 1.8015 | 2.1090 | 2.6921 | 5.9721 | 6.2545 | 6.4632 |
| (0.5, 0.083, 0.5) | 1.8025 | 2.1088 | 2.6919 | 5.9723 | 6.2539 | 6.4516 |
| (0.333, 0.167, −0.25) | 1.7767 | 2.1024 | 2.6918 | 6.0452 | 6.2442 | 6.4918 |
| (0.417, 0, −0.375) | 1.7898 | 2.1086 | 2.6918 | 6.0035 | 6.2486 | 6.4563 |
| (0.5, 0.167, 0.5) | 1.8052 | 2.1083 | 2.6911 | 5.9714 | 6.2535 | 6.4220 |
| (0.5, 0.333, 0.25) | 1.8362 | 2.0831 | 2.6911 | 6.0071 | 6.2169 | 6.4456 |
| (0.5, 0.333, −0.25) | 1.8336 | 2.0863 | 2.6911 | 5.9684 | 6.1900 | 6.4839 |
| (0.333, 0.167, 0.5) | 1.7596 | 2.1223 | 2.6910 | 5.9589 | 6.3036 | 6.4794 |
| (0.417, 0, 0.5) | 1.7895 | 2.1129 | 2.6910 | 5.9678 | 6.2766 | 6.4641 |
| (0.5, 0.5, 0.25) | 1.8382 | 2.0848 | 2.6901 | 5.9479 | 6.2553 | 6.3990 |
| (0.333, 0.167, 0) | 1.8283 | 2.0630 | 2.6900 | 6.0825 | 6.3127 | 6.6628 |
| (0.333, 0.333, −0.25) | 1.7831 | 2.0996 | 2.6898 | 6.0064 | 6.2486 | 6.4952 |
| (0.417, −0.083, 0.375) | 1.8037 | 2.1034 | 2.6896 | 6.0079 | 6.2002 | 6.5524 |
| (0.417, −0.083, 0.5) | 1.7890 | 2.1128 | 2.6895 | 5.9722 | 6.2679 | 6.4561 |
| (0.333, 0.167, 0.25) | 1.8073 | 2.0875 | 2.6892 | 6.0622 | 6.2991 | 6.4824 |
| (0.5, 0.333, 0.5) | 1.8126 | 2.1068 | 2.6891 | 5.9584 | 6.2645 | 6.3510 |
| (0.333, 0, −0.25) | 1.7736 | 2.1020 | 2.6890 | 6.0734 | 6.2787 | 6.4724 |
| (0.167, 0.167, 0.5) | 1.6564 | 2.1468 | 2.6888 | 5.9811 | 6.2517 | 6.5131 |
| (0.333, 0, 0.5) | 1.7560 | 2.1234 | 2.6888 | 5.9641 | 6.3297 | 6.4439 |
| (0.333, 0.333, 0.5) | 1.7593 | 2.1205 | 2.6885 | 5.9564 | 6.2748 | 6.4614 |
| (0, 0, 0.5) | 1.6128 | 2.1593 | 2.6883 | 5.9921 | 6.1934 | 6.6878 |
| (0.5, 0.5, 0.5) | 1.8164 | 2.1061 | 2.6881 | 5.9468 | 6.2786 | 6.3172 |
| (0.333, 0, 0) | 1.8321 | 2.0599 | 2.6877 | 6.1098 | 6.3357 | 6.6736 |
| (0.333, 0, 0.25) | 1.8100 | 2.0868 | 2.6875 | 6.0637 | 6.2865 | 6.5624 |
| (0.333, 0.333, 0) | 1.8306 | 2.0637 | 2.6874 | 6.0225 | 6.3268 | 6.6197 |
| (0.167, 0, 0.5) | 1.6614 | 2.1485 | 2.6872 | 5.9804 | 6.2820 | 6.5073 |
| (0, 0.167, 0.5) | 1.5987 | 2.1572 | 2.6867 | 5.9897 | 6.1807 | 6.6369 |
| (0.333, 0.333, 0.25) | 1.8033 | 2.0895 | 2.6860 | 6.0490 | 6.2892 | 6.3711 |
| (0.167, 0.333, 0.5) | 1.6380 | 2.1435 | 2.6857 | 5.9804 | 6.2256 | 6.4727 |
| (0.333, 0.5, −0.25) | 1.7860 | 2.0965 | 2.6850 | 6.0079 | 6.2323 | 6.5531 |
| (0.333, −0.167, −0.25) | 1.7766 | 2.0990 | 2.6842 | 6.1000 | 6.2142 | 6.5509 |
| (0.333, −0.167, 0.5) | 1.7520 | 2.1226 | 2.6839 | 5.9748 | 6.2772 | 6.4724 |
| (0.167, 0.167, −0.25) | 1.7076 | 2.1179 | 2.6838 | 6.1041 | 6.3078 | 6.5079 |
| (0.333, 0.5, 0.5) | 1.7548 | 2.1198 | 2.6837 | 5.9661 | 6.2442 | 6.3847 |
| (0, 0.333, 0.5) | 1.5713 | 2.1529 | 2.6835 | 5.9844 | 6.1602 | 6.5743 |
| (0.333, −0.167, 0) | 1.8383 | 2.0575 | 2.6829 | 6.0814 | 6.3424 | 6.7177 |
| (0.333, 0.5, 0) | 1.8367 | 2.0613 | 2.6827 | 5.9930 | 6.3728 | 6.5936 |
| (0.333, −0.167, 0.25) | 1.8089 | 2.0878 | 2.6826 | 6.0663 | 6.2238 | 6.6184 |
| (0.167, −0.167, 0.5) | 1.6483 | 2.1469 | 2.6824 | 5.9805 | 6.2708 | 6.4880 |
| (0.333, −0.333, −0.25) | 1.7827 | 2.0962 | 2.6822 | 6.0704 | 6.1812 | 6.6312 |
| (0, 0.5, 0.5) | 1.5584 | 2.1508 | 2.6820 | 5.9822 | 6.1508 | 6.5511 |
| (0.167, 0.333, −0.25) | 1.7048 | 2.1147 | 2.6817 | 6.1119 | 6.2605 | 6.4987 |
| (0.333, −0.333, 0.5) | 1.7512 | 2.1208 | 2.6814 | 5.9806 | 6.2246 | 6.4355 |
| (0.167, 0, −0.25) | 1.7071 | 2.1176 | 2.6811 | 6.0983 | 6.3311 | 6.5315 |
| (0.333, 0.5, 0.25) | 1.8018 | 2.0906 | 2.6811 | 6.0411 | 6.2307 | 6.3963 |
| (0.167, 0.5, 0.5) | 1.6245 | 2.1419 | 2.6810 | 5.9825 | 6.2354 | 6.3879 |
| (0.333, −0.333, 0) | 1.8405 | 2.0582 | 2.6804 | 6.0220 | 6.3680 | 6.6556 |
| (0.167, 0.167, 0.25) | 1.7339 | 2.1048 | 2.6802 | 6.0830 | 6.3516 | 6.5307 |
| (0.167, 0, 0.25) | 1.7432 | 2.1050 | 2.6797 | 6.0804 | 6.3923 | 6.5045 |
| (0.167, −0.333, 0.5) | 1.6298 | 2.1435 | 2.6794 | 5.9829 | 6.2536 | 6.4007 |
| (0.333, −0.333, 0.25) | 1.8048 | 2.0898 | 2.6793 | 6.0623 | 6.1812 | 6.5278 |
| (0, 0, 0.25) | 1.6928 | 2.1185 | 2.6781 | 6.1080 | 6.3060 | 6.6152 |
| (0, 0.167, −0.25) | 1.6904 | 2.1195 | 2.6776 | 6.1021 | 6.2951 | 6.6339 |
| (0.167, 0.5, −0.25) | 1.7015 | 2.1112 | 2.6766 | 6.1165 | 6.2472 | 6.4650 |
| (0.167, 0.333, 0.25) | 1.7216 | 2.1056 | 2.6765 | 6.0936 | 6.3202 | 6.4451 |
| (0.167, −0.167, −0.25) | 1.7037 | 2.1142 | 2.6760 | 6.1046 | 6.2953 | 6.5291 |
| (0.167, 0.167, 0) | 1.7885 | 2.0656 | 2.6758 | 6.1805 | 6.4732 | 6.5874 |
| (0, 0.167, 0.25) | 1.6837 | 2.1159 | 2.6756 | 6.1023 | 6.3102 | 6.5524 |
| (0.167, −0.167, 0.25) | 1.7402 | 2.1059 | 2.6754 | 6.0806 | 6.3832 | 6.4907 |
| (0, 0.333, −0.25) | 1.6799 | 2.1180 | 2.6746 | 6.0954 | 6.2752 | 6.5934 |
| (0.167, 0, 0) | 1.7944 | 2.0628 | 2.6740 | 6.1676 | 6.4963 | 6.6840 |
| (0.167, −0.333, −0.25) | 1.7009 | 2.1110 | 2.6737 | 6.1148 | 6.2637 | 6.4652 |
| (0.167, 0.333, 0) | 1.7869 | 2.0661 | 2.6731 | 6.2142 | 6.3594 | 6.5527 |
| (0, 0.333, 0.25) | 1.6733 | 2.1144 | 2.6725 | 6.0929 | 6.3073 | 6.5015 |
| (0.167, 0.5, 0.25) | 1.7189 | 2.1065 | 2.6723 | 6.1053 | 6.3033 | 6.3974 |
| (0, 0.5, 0.25) | 1.6719 | 2.1155 | 2.6720 | 6.0918 | 6.2805 | 6.5267 |
| (0.167, −0.333, 0.25) | 1.7282 | 2.1066 | 2.6718 | 6.0933 | 6.3222 | 6.4584 |
| (0.167, −0.167, 0) | 1.7988 | 2.0605 | 2.6695 | 6.1757 | 6.4236 | 6.7534 |
| (0, 0, 0) | 1.7772 | 2.0626 | 2.6687 | 6.2151 | 6.4991 | 6.6872 |
| (0.167, 0.5, 0) | 1.7910 | 2.0639 | 2.6686 | 6.2130 | 6.3430 | 6.5683 |
| (0, 0.167, 0) | 1.7756 | 2.0633 | 2.6673 | 6.2221 | 6.4677 | 6.6439 |
| (0.167, −0.333, 0) | 1.7970 | 2.0611 | 2.6668 | 6.1908 | 6.3780 | 6.6475 |
| (0, 0.333, 0) | 1.7726 | 2.0645 | 2.6645 | 6.2343 | 6.4335 | 6.5537 |
| (0, 0.5, 0) | 1.7711 | 2.0651 | 2.6631 | 6.2389 | 6.4165 | 6.5355 |

BoltzTraP2 returned 2.6965 eV for the valence band's top and 5.8921 eV for the conduction band's bottom. Their difference is a gap of 3.196 eV, against 3.195 eV in the run that relaxed the cell, which had rVV10 and other settings. A semilocal gap is too narrow, and a hybrid functional widens it by mixing in exact exchange. In separate runs in our DFT code, the dielectric-dependent hybrid of r²SCAN made this state's gap 2.151 eV wider than r²SCAN did, so for transport the two sides were moved that much further apart. That matters only for carriers that heat excites across it, and leaves the masses as they are.

A series can swing between its points, so 40 further k-points beside the edges were calculated and kept out of the fit:

| k | V1 calculated | V1 fitted | C1 calculated | C1 fitted |
| --- | --- | --- | --- | --- |
| (0.329, 0.341, −0.482) | 2.6884 | 2.6884 | 5.9566 | 5.9559 |
| (0.359, 0.315, −0.487) | 2.6896 | 2.6896 | 5.9527 | 5.9524 |
| (0.349, 0.381, 0.452) | 2.6870 | 2.6871 | 5.9633 | 5.9654 |
| (0.401, 0.295, 0.412) | 2.6901 | 2.6901 | 5.9747 | 5.9829 |
| (0.495, 0.007, 0.018) | 2.6965 | 2.6965 | 6.0738 | 6.0742 |
| (−0.474, −0.019, 0.013) | 2.6963 | 2.6963 | 6.0741 | 6.0750 |
| (−0.484, 0.047, −0.048) | 2.6960 | 2.6960 | 6.0679 | 6.0748 |
| (−0.432, −0.038, −0.088) | 2.6948 | 2.6947 | 6.0910 | 6.0921 |
| (0.495, 0.007, 0.268) | 2.6941 | 2.6941 | 6.0971 | 6.1049 |
| (−0.474, −0.019, 0.263) | 2.6943 | 2.6943 | 6.0937 | 6.0966 |
| (−0.484, 0.047, 0.202) | 2.6948 | 2.6948 | 6.1282 | 6.1290 |
| (−0.432, −0.038, 0.162) | 2.6948 | 2.6947 | 6.0935 | 6.1043 |
| (0.495, 0.174, 0.018) | 2.6954 | 2.6954 | 6.0189 | 6.0174 |
| (−0.474, 0.148, 0.013) | 2.6947 | 2.6947 | 6.0328 | 6.0341 |
| (−0.484, 0.214, −0.048) | 2.6941 | 2.6941 | 5.9896 | 5.9989 |
| (−0.432, 0.129, −0.088) | 2.6922 | 2.6921 | 6.0463 | 6.0608 |
| (0.495, 0.174, 0.268) | 2.6931 | 2.6931 | 6.0886 | 6.0945 |
| (−0.474, 0.148, 0.263) | 2.6927 | 2.6927 | 6.1041 | 6.1062 |
| (−0.484, 0.214, 0.202) | 2.6929 | 2.6928 | 6.0683 | 6.0728 |
| (−0.432, 0.129, 0.162) | 2.6922 | 2.6921 | 6.1013 | 6.1064 |
| (0.495, 0.174, −0.232) | 2.6936 | 2.6936 | 6.0428 | 6.0514 |
| (−0.474, 0.148, −0.237) | 2.6927 | 2.6927 | 6.0672 | 6.0658 |
| (−0.484, 0.214, −0.298) | 2.6914 | 2.6914 | 6.0326 | 6.0183 |
| (−0.432, 0.129, −0.338) | 2.6897 | 2.6897 | 6.0354 | 6.0266 |
| (0.495, 0.341, 0.018) | 2.6932 | 2.6932 | 5.9294 | 5.9282 |
| (−0.474, 0.315, 0.013) | 2.6924 | 2.6924 | 5.9426 | 5.9426 |
| (−0.484, 0.381, −0.048) | 2.6920 | 2.6921 | 5.9129 | 5.9174 |
| (−0.432, 0.295, −0.088) | 2.6893 | 2.6893 | 5.9660 | 5.9811 |
| (0.495, −0.493, 0.018) | 2.6920 | 2.6920 | 5.8923 | 5.8926 |
| (−0.474, 0.481, 0.013) | 2.6917 | 2.6917 | 5.8951 | 5.8945 |
| (−0.484, −0.453, −0.048) | 2.6920 | 2.6920 | 5.9005 | 5.9008 |
| (−0.432, 0.462, −0.088) | 2.6891 | 2.6891 | 5.9221 | 5.9302 |
| (0.495, −0.493, 0.268) | 2.6898 | 2.6898 | 5.9525 | 5.9506 |
| (−0.474, 0.481, 0.263) | 2.6899 | 2.6900 | 5.9527 | 5.9514 |
| (−0.484, −0.453, 0.202) | 2.6910 | 2.6910 | 5.9298 | 5.9332 |
| (−0.432, 0.462, 0.162) | 2.6897 | 2.6898 | 5.9358 | 5.9380 |
| (0.495, −0.493, −0.482) | 2.6882 | 2.6881 | 5.9473 | 5.9472 |
| (−0.474, 0.481, −0.487) | 2.6879 | 2.6879 | 5.9484 | 5.9481 |
| (−0.484, −0.453, 0.452) | 2.6885 | 2.6884 | 5.9479 | 5.9453 |
| (−0.432, 0.462, 0.412) | 2.6874 | 2.6874 | 5.9611 | 5.9611 |

Over all the bands, weighted by how near each level is to its edge, the root mean square miss is 3.4 meV. The series doesn't overshoot the calculated edges.

### Valleys and band edges

A valley is a minimum of a band's distance from the gap. Minima with a barrier of under 15 meV between them count as one valley, which is placed at a point of symmetry if it holds one, and its depth is that of its lowest point. These lie within 0.3 eV of their edge. Copies are those that symmetry makes, less any that are joined in that way, and more copies or bands hold more carriers at the same energy.

| Carriers | k | Depth (eV) | Copies | Bands |
| --- | --- | --- | --- | --- |
| holes | (0.5, 0, 0) | 0.000 | 1 | 1 |
| electrons | (0.5, 0.5, 0) | 0.000 | 1 | 1 |
| electrons | (−0.483, 0.146, −0.278) | 0.236 | 2 | 1 |
| electrons | (0, 0.5, 0.5) | 0.259 | 1 | 1 |

The highest valence band is 0.03 eV wide among the calculated points, and the lowest conduction band 0.35 eV.

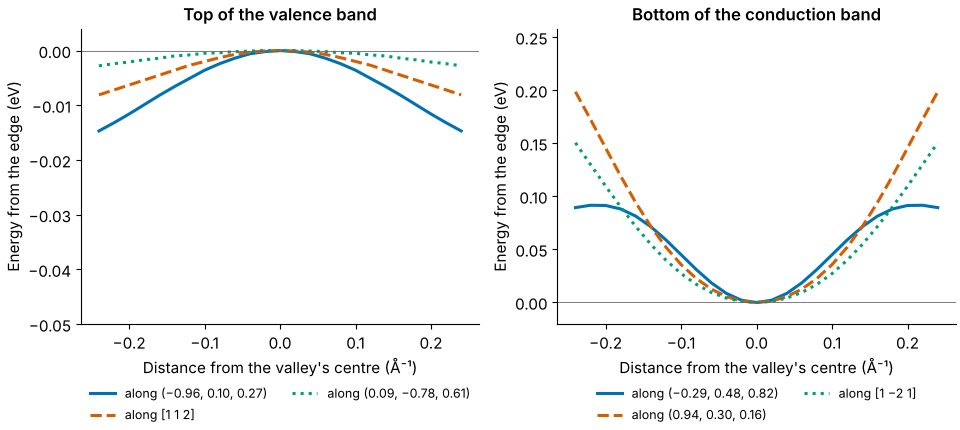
The interpolated bands of Mg5Zn8Sn5O4F28 (F2) near each edge, in r²SCAN, along the three principal axes of that side's conductivity. Thick lines are the band at the edge, and thin ones any of the next three that come into view. The two panels have their own scales.

The band at the holes' edge, in eV from that edge, through k = (0.5, 0, 0):

| Distance (Å⁻¹) | Along (−0.96, 0.10, 0.27) | Along [1 1 2] | Along (0.09, −0.78, 0.61) |
| --- | --- | --- | --- |
| −0.24 | −0.0147 | −0.0081 | −0.0028 |
| −0.22 | −0.0132 | −0.0072 | −0.0024 |
| −0.20 | −0.0116 | −0.0063 | −0.0021 |
| −0.18 | −0.0099 | −0.0054 | −0.0017 |
| −0.16 | −0.0082 | −0.0045 | −0.0014 |
| −0.14 | −0.0066 | −0.0036 | −0.0010 |
| −0.12 | −0.0051 | −0.0027 | −0.0008 |
| −0.10 | −0.0036 | −0.0020 | −0.0005 |
| −0.08 | −0.0024 | −0.0013 | −0.0004 |
| −0.06 | −0.0014 | −0.0007 | −0.0002 |
| −0.04 | −0.0006 | −0.0003 | −0.0001 |
| −0.02 | −0.0002 | −0.0001 | 0.0000 |
| 0.00 | 0.0000 | 0.0000 | 0.0000 |
| 0.02 | −0.0002 | −0.0001 | 0.0000 |
| 0.04 | −0.0006 | −0.0003 | −0.0001 |
| 0.06 | −0.0014 | −0.0007 | −0.0002 |
| 0.08 | −0.0024 | −0.0013 | −0.0004 |
| 0.10 | −0.0036 | −0.0020 | −0.0005 |
| 0.12 | −0.0051 | −0.0027 | −0.0008 |
| 0.14 | −0.0066 | −0.0036 | −0.0010 |
| 0.16 | −0.0082 | −0.0045 | −0.0014 |
| 0.18 | −0.0099 | −0.0054 | −0.0017 |
| 0.20 | −0.0116 | −0.0063 | −0.0021 |
| 0.22 | −0.0132 | −0.0072 | −0.0024 |
| 0.24 | −0.0147 | −0.0081 | −0.0028 |

Its rise is its mean move away from the gap at ±0.04 Å⁻¹, and a parabola has m/mₑ = 3.81 eV Å² × k² over that rise. These masses are the fitted series' at this one point, and the next section's average over all the warm carriers. A rise that is smaller than the fit's miss of 3.4 meV gives only a rough one.

| Along | Rise (meV) | Mass (mₑ) |
| --- | --- | --- |
| (−0.96, 0.10, 0.27) | 0.60 | 10 |
| [1 1 2] | 0.30 | 20 |
| (0.09, −0.78, 0.61) | 0.10 | flat |

The band at the electrons' edge, in eV from that edge, through k = (0.5, 0.5, 0):

| Distance (Å⁻¹) | Along (−0.29, 0.48, 0.82) | Along (0.94, 0.30, 0.16) | Along [1 −2 1] |
| --- | --- | --- | --- |
| −0.24 | 0.0892 | 0.1984 | 0.1503 |
| −0.22 | 0.0914 | 0.1723 | 0.1298 |
| −0.20 | 0.0912 | 0.1454 | 0.1094 |
| −0.18 | 0.0879 | 0.1188 | 0.0897 |
| −0.16 | 0.0811 | 0.0938 | 0.0713 |
| −0.14 | 0.0711 | 0.0713 | 0.0544 |
| −0.12 | 0.0587 | 0.0518 | 0.0396 |
| −0.10 | 0.0448 | 0.0355 | 0.0270 |
| −0.08 | 0.0309 | 0.0224 | 0.0169 |
| −0.06 | 0.0183 | 0.0124 | 0.0092 |
| −0.04 | 0.0083 | 0.0053 | 0.0039 |
| −0.02 | 0.0019 | 0.0011 | 0.0008 |
| 0.00 | −0.0003 | −0.0003 | −0.0003 |
| 0.02 | 0.0019 | 0.0011 | 0.0008 |
| 0.04 | 0.0083 | 0.0053 | 0.0039 |
| 0.06 | 0.0183 | 0.0124 | 0.0092 |
| 0.08 | 0.0309 | 0.0224 | 0.0169 |
| 0.10 | 0.0448 | 0.0355 | 0.0270 |
| 0.12 | 0.0587 | 0.0518 | 0.0396 |
| 0.14 | 0.0711 | 0.0713 | 0.0544 |
| 0.16 | 0.0811 | 0.0938 | 0.0713 |
| 0.18 | 0.0879 | 0.1188 | 0.0897 |
| 0.20 | 0.0912 | 0.1454 | 0.1094 |
| 0.22 | 0.0914 | 0.1723 | 0.1298 |
| 0.24 | 0.0892 | 0.1984 | 0.1503 |

Its rises and masses are found in the same way.

| Along | Rise (meV) | Mass (mₑ) |
| --- | --- | --- |
| (−0.29, 0.48, 0.82) | 8.60 | 0.71 |
| (0.94, 0.30, 0.16) | 5.60 | 1.1 |
| [1 −2 1] | 4.20 | 1.5 |

### Effective masses

The mass that counts for conduction averages over every valley and band that the carriers occupy. With one time τ between collisions, σ = ne²τ/m, so the calculated σ/τ and n give the tensor 1/m without any knowledge of τ.

For holes at 300 K, BoltzTraP2 returned these densities and conductivities, with σ/τ in 10¹⁶ S/(m s):

| Fermi level into the band (eV) | Holes per cm³ | xx | xy | xz | yy | yz | zz |
| --- | --- | --- | --- | --- | --- | --- | --- |
| −0.310 | 1.18×10¹⁶ | 0.0004 | 0.0000 | 0.0000 | 0.0002 | 0.0001 | 0.0002 |
| −0.290 | 2.55×10¹⁶ | 0.0008 | 0.0000 | −0.0001 | 0.0004 | 0.0001 | 0.0004 |
| −0.270 | 5.54×10¹⁶ | 0.0017 | 0.0000 | −0.0002 | 0.0008 | 0.0003 | 0.0010 |
| −0.250 | 1.20×10¹⁷ | 0.0037 | 0.0000 | −0.0004 | 0.0017 | 0.0007 | 0.0021 |
| −0.230 | 2.60×10¹⁷ | 0.0081 | −0.0001 | −0.0009 | 0.0037 | 0.0015 | 0.0046 |
| −0.210 | 5.64×10¹⁷ | 0.0176 | −0.0002 | −0.0020 | 0.0079 | 0.0033 | 0.0099 |
| −0.190 | 1.22×10¹⁸ | 0.0382 | −0.0004 | −0.0044 | 0.0172 | 0.0071 | 0.0214 |
| −0.170 | 2.65×10¹⁸ | 0.0826 | −0.0008 | −0.0095 | 0.0371 | 0.0153 | 0.0463 |
| −0.150 | 5.73×10¹⁸ | 0.1788 | −0.0017 | −0.0206 | 0.0804 | 0.0332 | 0.1002 |
| −0.130 | 1.24×10¹⁹ | 0.3858 | −0.0036 | −0.0446 | 0.1735 | 0.0717 | 0.2165 |
| −0.110 | 2.67×10¹⁹ | 0.8283 | −0.0080 | −0.0958 | 0.3726 | 0.1543 | 0.4657 |
| −0.090 | 5.74×10¹⁹ | 1.7589 | −0.0180 | −0.2038 | 0.7921 | 0.3290 | 0.9926 |

Between those rows, the 1.0×10¹⁷ holes per cm³ of a net doping of 10¹⁷ have this σ/τ, in the same unit:

```
    0.003124    -0.000029    -0.000361
   -0.000029     0.001404     0.000580
   -0.000361     0.000580     0.001750
```

Dividing by ne²/mₑ = 0.2818, also in that unit, gives 1/m in 1/mₑ:

```
    0.01109    -0.00010    -0.00128
   -0.00010     0.00498     0.00206
   -0.00128     0.00206     0.00621
```

Its principal masses are over 30 along (0.96, −0.10, −0.27), over 30 along [1 1 2] and over 30 along (−0.09, 0.78, −0.61). The conductivity mass of grains side by side is their harmonic mean, 135 mₑ, which says only that the band is flat and its carriers are localised. The Fermi level lies 0.255 eV from the edge, inside the gap, where one parabolic band of free electrons would hold 1.32×10¹⁵ per cm³. The density-of-states mass is therefore (1.00×10¹⁷/1.32×10¹⁵)^(2/3) = 17.9 mₑ.

With four different tenths of the k-points left out of the fit, though never the two at the edges, the conductivity mass is 134.9, 135.8, 135.0 and 135.1. Its largest change, 1.1 mₑ, is taken as the error from the sampling.

For electrons at 300 K, BoltzTraP2 returned these densities and conductivities, with σ/τ in 10¹⁶ S/(m s):

| Fermi level into the band (eV) | Electrons per cm³ | xx | xy | xz | yy | yz | zz |
| --- | --- | --- | --- | --- | --- | --- | --- |
| −0.220 | 1.25×10¹⁶ | 0.0186 | −0.0015 | −0.0034 | 0.0190 | 0.0062 | 0.0257 |
| −0.200 | 2.71×10¹⁶ | 0.0403 | −0.0033 | −0.0073 | 0.0413 | 0.0135 | 0.0557 |
| −0.180 | 5.88×10¹⁶ | 0.0874 | −0.0072 | −0.0159 | 0.0894 | 0.0293 | 0.1208 |
| −0.160 | 1.27×10¹⁷ | 0.1895 | −0.0156 | −0.0344 | 0.1938 | 0.0634 | 0.2618 |
| −0.140 | 2.76×10¹⁷ | 0.4104 | −0.0337 | −0.0745 | 0.4197 | 0.1374 | 0.5673 |
| −0.120 | 5.98×10¹⁷ | 0.8881 | −0.0730 | −0.1612 | 0.9082 | 0.2975 | 1.2283 |
| −0.100 | 1.29×10¹⁸ | 1.9181 | −0.1579 | −0.3478 | 1.9617 | 0.6436 | 2.6564 |
| −0.080 | 2.79×10¹⁸ | 4.1258 | −0.3409 | −0.7466 | 4.2203 | 1.3886 | 5.7300 |
| −0.060 | 5.99×10¹⁸ | 8.7992 | −0.7323 | −1.5854 | 9.0040 | 2.9811 | 12.2933 |
| −0.040 | 1.27×10¹⁹ | 18.4483 | −1.5577 | −3.2951 | 18.8919 | 6.3378 | 26.0956 |
| −0.020 | 2.66×10¹⁹ | 37.4726 | −3.2518 | −6.5819 | 38.4366 | 13.2456 | 54.3448 |
| 0.000 | 5.39×10¹⁹ | 72.2651 | −6.5655 | −12.3299 | 74.3788 | 26.9879 | 109.8480 |

Between those rows, the 1.0×10¹⁷ electrons per cm³ of a net doping of 10¹⁷ have this σ/τ, in the same unit:

```
    0.1487    -0.0122    -0.0270
   -0.0122     0.1521     0.0498
   -0.0270     0.0498     0.2055
```

Dividing by ne²/mₑ = 0.2818, also in that unit, gives 1/m in 1/mₑ:

```
    0.528    -0.043    -0.096
   -0.043     0.540     0.177
   -0.096     0.177     0.729
```

Its principal masses are 1.2 along (−0.29, 0.48, 0.82), 2.0 along (0.94, 0.30, 0.16) and 2.3 along [−1 2 −1]. The conductivity mass of grains side by side is their harmonic mean, 1.67 mₑ. The Fermi level lies 0.166 eV from the edge, inside the gap, where one parabolic band of free electrons would hold 4.04×10¹⁶ per cm³. The density-of-states mass is therefore (1.00×10¹⁷/4.04×10¹⁶)^(2/3) = 1.83 mₑ.

With four different tenths of the k-points left out of the fit, though never the two at the edges, the conductivity mass is 1.644, 1.672, 1.695 and 1.671. Its largest change, 0.026 mₑ, is taken as the error from the sampling. BoltzTraP2's four fits and sums, for both carriers, took 7 s on 4 CPUs (AMD EPYC).

Hotter carriers reach further from the edge, where a band is no longer a parabola and other valleys begin:

| Carriers | T (K) | Lightest | Middle | Heaviest | Conductivity mass | Density-of-states mass |
| --- | --- | --- | --- | --- | --- | --- |
| holes | 300 | over 30 | over 30 | over 30 | over 30 | 17.9 |
| holes | 600 | over 30 | over 30 | over 30 | over 30 | 10.5 |
| holes | 900 | over 30 | over 30 | over 30 | over 30 | 7.43 |
| electrons | 300 | 1.15 | 2.01 | 2.32 | 1.67 | 1.83 |
| electrons | 600 | 1.42 | 3.52 | 4.61 | 2.49 | 2.53 |
| electrons | 900 | 1.74 | 4.76 | 7.06 | 3.24 | 2.69 |

### The undoped crystal

A band holds carriers as N = 2(m kT/2πħ²)^(3/2) levels at its edge would, with m the density-of-states mass above. Heat then excites nᵢ = √(N_c N_v) exp(−E_g/2kT) of each kind. The gap is 3.196 + 2.151 = 5.347 eV, with the correction from the dielectric-dependent hybrid of r²SCAN, and is kept at its value for atoms at rest. Hybrids differ in how much exact exchange they mix in, and so in the gap. In the calculation of this polymorph's optics, HSE06 widens it by 3.881 − 3.195 = 0.686 eV. That would multiply nᵢ at 300 K by exp((2.151 − 0.686) eV/2kT), which is about 2.0×10¹², and shows how uncertain nᵢ is.

| T (K) | N_c (per cm³) | N_v (per cm³) | E_g/2kT | nᵢ (per cm³) | Fermi level above the valence top (eV) |
| --- | --- | --- | --- | --- | --- |
| 300 | 6.21×10¹⁹ | 1.90×10²¹ | 103.41 | 4.24×10⁻²⁵ | 2.718 |
| 600 | 2.86×10²⁰ | 2.42×10²¹ | 51.70 | 0.0292 | 2.729 |
| 900 | 5.77×10²⁰ | 2.64×10²¹ | 34.47 | 1.32×10⁶ | 2.732 |

### The Hall effect

With one kind of carrier alone, a Hall measurement gives n/r in place of the carriers' density n. With one time between collisions, the factor r is 1 for a single parabolic band, and departs from it where bands are warped or where light and heavy carriers conduct together. The sums were taken on a mesh of 75×55×49. For each carrier, S is the sum of v²(−∂f/∂E) along an axis, in 1/mₑ, and A is that of the slopes times the band's curvature in the plane of two axes, in 1/mₑ². For a field along axis 3, r₃ = A₁₂/(S₁S₂), and likewise for the others. None is given where the carriers would have to move along an axis with a mass over 3, since they would hop. A time that changes with energy would raise r. The fit and these sums took 3 s on 16 CPUs (AMD EPYC).

For electrons, axes 1, 2 and 3 lie along (−0.29, 0.48, 0.82), (0.94, 0.30, 0.16) and [1 −2 1].

| T (K) | Per cm³ | S₁ | S₂ | S₃ | A₂₃ | A₁₃ | A₁₂ | r₁ | r₂ | r₃ |
| --- | --- | --- | --- | --- | --- | --- | --- | --- | --- | --- |
| 300 | 10¹⁷ | 0.8671 | 0.4978 | 0.4318 | 0.3075 | 0.2123 | 0.3141 | 1.43 | 0.57 | 0.73 |
| 300 | 10¹⁹ | 0.8608 | 0.4881 | 0.4245 | 0.2990 | 0.1990 | 0.2977 | 1.44 | 0.54 | 0.71 |
| 300 | 10²⁰ | 0.8280 | 0.4224 | 0.3734 | 0.2417 | 0.1174 | 0.1971 | 1.54 | 0.38 | 0.56 |
| 600 | 10¹⁷ | 0.6796 | 0.2857 | 0.2385 | 0.1283 | 0.03182 | 0.06940 | 1.92 | 0.20 | 0.37 |
| 600 | 10¹⁹ | 0.6782 | 0.2841 | 0.2371 | 0.1270 | 0.03048 | 0.06758 | 1.92 | 0.20 | 0.36 |
| 600 | 10²⁰ | 0.6659 | 0.2710 | 0.2249 | 0.1159 | 0.01994 | 0.05304 | 1.95 | 0.14 | 0.30 |
| 900 | 10¹⁷ | 0.5465 | 0.2135 | 0.1664 | 0.07490 | 0.01004 | 0.02658 | 2.20 | 0.12 | 0.24 |
| 900 | 10¹⁹ | 0.5455 | 0.2128 | 0.1657 | 0.07437 | 0.009724 | 0.02607 | 2.20 | 0.11 | 0.23 |
| 900 | 10²⁰ | 0.5360 | 0.2069 | 0.1599 | 0.06983 | 0.007181 | 0.02174 | 2.21 | 0.09 | 0.20 |

### Limits

A mass's error bar is its largest change when a tenth of the k-points is left out of the fit. That covers the sampling alone, and not the functional or the model. Spin–orbit coupling is left out of F2-1, though heavy elements make up much of a band edge in the run that relaxed the cell, so that side's mass is uncertain. No Boltzmann mobility is given for holes. The holes' conductivity mass is over 3 electron masses, so they would go only about an atomic spacing between collisions, and band transport doesn't describe them. No Boltzmann mobility is given for electrons. It would need the static permittivity and the elastic constants of this cell from DFT. Whether the crystal can be doped is a question for its defects.
